# Simulated properties of Sn5PbCO4, polymorph S105

The nominal charges in Sn5PbCO4 are Sn +2, Pb +2, C -4 and O -2. A structure search gave the polymorphs and their orderings their names. “The learned potential” is the interatomic potential of that search. These logs supplement a report on the compound, whose other calculations supply the inputs that aren't derived here.

S75, an ordered state of polymorph S105, as partly relaxed in r²SCAN+rVV10 with no U, in fractional coordinates:
P1; a 7.993, b 8.144, c 14.849, α 81.8, β 79.4, γ 89.8
Sn 0.373 0.153 0.862
Sn 0.855 0.122 0.835
Sn 0.918 0.595 0.142
Sn 0.415 0.541 0.149
Sn 0.169 0.395 0.641
Sn 0.737 0.954 0.445
Sn 0.949 0.173 0.556
Sn 0.246 0.961 0.443
Sn 0.679 0.404 0.639
Sn 0.531 0.217 0.346
Sn 0.145 0.564 0.858
Sn 0.589 0.490 0.871
Sn 0.192 0.907 0.137
Sn 0.740 0.018 0.116
Sn 0.455 0.174 0.561
Sn 0.518 0.731 0.358
Sn 0.443 0.672 0.569
Sn 0.952 0.678 0.572
Sn 0.743 0.451 0.428
Sn 0.249 0.447 0.430
Pb 0.165 0.911 0.664
Pb 0.023 0.734 0.356
Pb 0.664 0.896 0.666
Pb 0.027 0.219 0.335
C 0.350 0.291 0.057
C 0.338 0.771 0.975
C 0.808 0.825 0.948
C 0.986 0.325 0.005
O 0.202 0.854 0.993
O 0.463 0.410 0.018
O 0.450 0.764 0.026
O 0.814 0.691 0.002
O 0.359 0.694 0.903
O 0.309 0.179 0.013
O 0.926 0.861 0.148
O 0.619 0.215 0.877
O 0.066 0.461 0.011
O 0.830 0.973 0.975
O 0.917 0.231 0.078
O 0.286 0.295 0.141
O 0.983 0.297 0.922
O 0.788 0.837 0.865
O 0.172 0.636 0.157
O 0.353 0.410 0.842
Sn has 0 to 4 O at 2.05–2.50 Å (uncounted ones from 2.50); Pb has 0 to 2 O at 3.19–3.34 Å; C–O contacts of 1.25–1.34 Å.
By those neighbours, the Sn polyhedra share corners and edges with one another and form isolated groups and chains; no two Pb share an anion. All the bonds between cations and anions together form isolated groups and chains.

A calculation below may use another cell or other axes, or relax the structure again.

## Charges and bonding of Sn5PbCO4 in polymorph S105

It is one ordered structure, in space group P1.

Bader's analysis divides space at the surfaces across which the electron density has no gradient, so that each nucleus has a basin. The basins were found in the density of all electrons, rebuilt from the projector-augmented waves, with the weights of Yu and Trinkle in critic2. The smooth valence density was then added up in them, since a grid can't resolve the cusps at the nuclei.

The cell has 44 atoms, and these vectors in Å, which fix the axes x, y and z and all fractional coordinates: a₁ = (7.9932, -0.0038, -0.0066); a₂ = (0.0315, 8.1441, -0.0005); a₃ = (2.7355, 2.1121, 14.4409). The density is that of r²SCAN+rVV10 in VASP at 600 eV, on a 4×4×3 mesh of k-points, and is tabulated on a grid of 120×120×216 points.

```
       N       E                     dE             d eps       ncg     rms          rms(c)
DAV:   1    -0.878518685649E+03   -0.87852E+03   -0.16692E+01 26168   0.762E+01    0.596E+00
DAV:   2    -0.875640799498E+03    0.28779E+01   -0.17146E+01 27472   0.445E+01    0.263E+00
DAV:   3    -0.875634686055E+03    0.61134E-02   -0.30853E+00 27360   0.225E+01    0.175E+00
DAV:   4    -0.875663785435E+03   -0.29099E-01   -0.99274E-01 27328   0.148E+01    0.108E+00
DAV:   5    -0.875679400651E+03   -0.15615E-01   -0.23615E-01 27080   0.613E+00    0.588E-01
DAV:   6    -0.875682944408E+03   -0.35438E-02   -0.76622E-02 26272   0.367E+00    0.266E-01
DAV:   7    -0.875683734620E+03   -0.79021E-03   -0.22270E-02 25640   0.219E+00    0.171E-01
DAV:   8    -0.875684275119E+03   -0.54050E-03   -0.10169E-02 25984   0.104E+00    0.145E-01
DAV:   9    -0.875684238539E+03    0.36581E-04   -0.19267E-03 26360   0.460E-01    0.115E-01
DAV:  10    -0.875683588193E+03    0.65035E-03   -0.61672E-04 20536   0.391E-01    0.253E-02
DAV:  11    -0.875683575423E+03    0.12769E-04   -0.48515E-04 20656   0.251E-01    0.234E-02
DAV:  12    -0.875683533792E+03    0.41631E-04   -0.86173E-05 15048   0.888E-02    0.199E-02
DAV:  13    -0.875683519314E+03    0.14478E-04   -0.10844E-05 10256   0.772E-02    0.140E-02
DAV:  14    -0.875683502322E+03    0.16992E-04   -0.35427E-05 12344   0.928E-02    0.390E-03
DAV:  15    -0.875683494254E+03    0.80683E-05   -0.11016E-05 10064   0.636E-02
   1 F= -.87568349E+03 E0= -.87565689E+03  d E =-.532184E-01
```

This is critic2's table, with the atoms in order of atomic number. Volumes are in bohr³, each of 0.14818 Å³. The last column has the valence electrons in each basin, and the columns cp, ncp and mult, which label the sites, aren't used. Nor are Pop and Lap, the sums of the whole density and its Laplacian, which the cusps spoil.

```
* Integrated atomic properties
# Integrable properties 1 to 4
# Id   cp   ncp   Name  Z   mult     Volume            Pop             Lap          electrons
  1    1    1      C    6   --   2.11504299E+01  3.70355313E+00 -4.25763894E-02  1.67535618E+00
  2    2    2      C    6   --   2.11001291E+01  3.67409785E+00 -1.86946763E-02  1.69228497E+00
  3    3    3      C    6   --   2.16520357E+01  3.71787019E+00 -9.26940112E-02  1.68114502E+00
  4    4    4      C    6   --   2.17240376E+01  3.69662959E+00 -2.69225469E-01  1.66947601E+00
  5    5    5      O    8   --   9.93250314E+01  9.21491207E+00  3.91966221E-03  7.25855118E+00
  6    6    6      O    8   --   9.66459196E+01  9.26244185E+00 -3.42489893E-01  7.27066155E+00
  7    7    7      O    8   --   1.01316668E+02  9.27605125E+00 -2.57305061E-01  7.29049470E+00
  8    8    8      O    8   --   1.05316998E+02  9.28472718E+00 -7.43990397E-02  7.29160409E+00
  9    9    9      O    8   --   9.94171967E+01  9.33607174E+00 -1.55610785E-01  7.29134275E+00
  10   10   10     O    8   --   9.38793117E+01  9.27531260E+00 -9.47615475E-01  7.28992677E+00
  11   11   11     O    8   --   1.03033695E+02  9.35926106E+00  1.42672341E+00  7.32208600E+00
  12   12   12     O    8   --   1.07208844E+02  9.30217953E+00 -4.56429679E-01  7.32548563E+00
  13   13   13     O    8   --   8.66697663E+01  9.22674377E+00  2.60512295E-01  7.25194756E+00
  14   14   14     O    8   --   9.09367886E+01  9.22432966E+00 -4.27819477E-01  7.26770847E+00
  15   15   15     O    8   --   1.14525994E+02  9.34629969E+00 -1.34821980E+00  7.28958058E+00
  16   16   16     O    8   --   1.07224412E+02  9.21474652E+00 -1.61522718E-01  7.26771300E+00
  17   17   17     O    8   --   1.02169392E+02  9.35525071E+00  1.87704428E-01  7.31272725E+00
  18   18   18     O    8   --   1.11217323E+02  9.24348714E+00  9.55608150E-01  7.28598748E+00
  19   19   19     O    8   --   9.54778556E+01  9.32122699E+00  9.53319204E-01  7.31976655E+00
  20   20   20     O    8   --   9.60454790E+01  9.32569045E+00  5.84155583E-01  7.32424937E+00
  21   21   21     Sn   50  --   1.80060447E+02  4.70888935E+01 -7.63806736E-02  1.26170708E+01
  22   22   22     Sn   50  --   1.61144709E+02  4.68074051E+01  1.44580540E-01  1.26280165E+01
  23   23   23     Sn   50  --   1.71915657E+02  4.68257504E+01  4.67320153E-01  1.25911620E+01
  24   24   24     Sn   50  --   1.72981825E+02  4.95078043E+01  5.60194687E-01  1.26229460E+01
  25   25   25     Sn   50  --   2.08942886E+02  4.79362310E+01  1.16118604E-01  1.39809623E+01
  26   26   26     Sn   50  --   1.87388943E+02  4.81722801E+01 -3.36310521E-01  1.40999506E+01
  27   27   27     Sn   50  --   1.82285616E+02  5.19328573E+01 -9.59615355E-01  1.40965248E+01
  28   28   28     Sn   50  --   1.87879557E+02  4.81283935E+01  4.14994373E-01  1.40802651E+01
  29   29   29     Sn   50  --   2.05518910E+02  4.81918116E+01 -2.13329464E-01  1.40113388E+01
  30   30   30     Sn   50  --   2.32331256E+02  4.86883586E+01 -8.08525335E-01  1.39586000E+01
  31   31   31     Sn   50  --   1.68777847E+02  4.66346723E+01 -3.08599784E-01  1.25964673E+01
  32   32   32     Sn   50  --   1.66990341E+02  4.83497742E+01  4.59166898E-01  1.25786642E+01
  33   33   33     Sn   50  --   1.66030476E+02  4.71584971E+01 -1.36384980E+00  1.26116639E+01
  34   34   34     Sn   50  --   1.98695045E+02  4.90504179E+01  7.70937102E-01  1.26009208E+01
  35   35   35     Sn   50  --   1.84380192E+02  4.88909219E+01  1.73561712E+00  1.40712178E+01
  36   36   36     Sn   50  --   2.23295373E+02  4.82994072E+01 -1.08262567E+00  1.39830458E+01
  37   37   37     Sn   50  --   1.93184338E+02  4.88656120E+01  1.76714597E+00  1.40644353E+01
  38   38   38     Sn   50  --   1.96718780E+02  4.81766592E+01 -1.37297597E+00  1.40869314E+01
  39   39   39     Sn   50  --   1.90260076E+02  4.84608065E+01  5.30427590E-01  1.40613484E+01
  40   40   40     Sn   50  --   1.91060900E+02  4.85525087E+01 -4.40490547E-01  1.40734759E+01
  41   41   41     Pb   82  --   2.23782474E+02  7.55793770E+01  7.60906349E-02  1.58134883E+01
  42   42   42     Pb   82  --   2.00852957E+02  8.48151069E+01  8.69684999E-01  1.58390438E+01
  43   43   43     Pb   82  --   2.26844005E+02  7.59863424E+01 -3.48283985E-01  1.58063101E+01
  44   44   44     Pb   82  --   2.27602953E+02  7.70469014E+01 -3.78631818E-01  1.57480556E+01
------------------------------------------------------------------------------------------------
  Sum                            6.34496287E+03  1.44250767E+03 -3.74483777E-12  4.56000001E+02
```

critic2 took 8.5 s, reading the grids included, with 16 threads (AMD EPYC).

The basins hold 456.000 of the cell's 456 valence electrons, and fill 940.23 of its 940.23 Å³. An atom's charge is the valence count that the calculation gives it, less the electrons N in its basin. Its radius is that of a sphere of the basin's volume.

| Site | Atoms | Fractional position | Valence | N | Charge (e) | Volume (Å³) | Radius (Å) |
| --- | --- | --- | --- | --- | --- | --- | --- |
| Sn1 | 1 | 0.373 0.153 0.862 | 14 | 12.617 | +1.383 | 26.68 | 1.85 |
| Sn2 | 1 | 0.855 0.122 0.835 | 14 | 12.628 | +1.372 | 23.88 | 1.79 |
| Sn3 | 1 | 0.918 0.595 0.142 | 14 | 12.591 | +1.409 | 25.48 | 1.83 |
| Sn4 | 1 | 0.415 0.541 0.149 | 14 | 12.623 | +1.377 | 25.63 | 1.83 |
| Sn5 | 1 | 0.169 0.395 0.641 | 14 | 13.981 | +0.019 | 30.96 | 1.95 |
| Sn6 | 1 | 0.737 0.954 0.445 | 14 | 14.100 | -0.100 | 27.77 | 1.88 |
| Sn7 | 1 | 0.949 0.173 0.556 | 14 | 14.097 | -0.097 | 27.01 | 1.86 |
| Sn8 | 1 | 0.246 0.961 0.443 | 14 | 14.080 | -0.080 | 27.84 | 1.88 |
| Sn9 | 1 | 0.679 0.404 0.639 | 14 | 14.011 | -0.011 | 30.45 | 1.94 |
| Sn10 | 1 | 0.531 0.217 0.346 | 14 | 13.959 | +0.041 | 34.43 | 2.02 |
| Sn11 | 1 | 0.145 0.564 0.858 | 14 | 12.597 | +1.403 | 25.01 | 1.81 |
| Sn12 | 1 | 0.589 0.490 0.871 | 14 | 12.579 | +1.421 | 24.75 | 1.81 |
| Sn13 | 1 | 0.192 0.907 0.137 | 14 | 12.612 | +1.388 | 24.60 | 1.80 |
| Sn14 | 1 | 0.740 0.018 0.116 | 14 | 12.601 | +1.399 | 29.44 | 1.92 |
| Sn15 | 1 | 0.455 0.174 0.561 | 14 | 14.071 | -0.071 | 27.32 | 1.87 |
| Sn16 | 1 | 0.518 0.731 0.358 | 14 | 13.983 | +0.017 | 33.09 | 1.99 |
| Sn17 | 1 | 0.443 0.672 0.569 | 14 | 14.064 | -0.064 | 28.63 | 1.90 |
| Sn18 | 1 | 0.952 0.678 0.572 | 14 | 14.087 | -0.087 | 29.15 | 1.91 |
| Sn19 | 1 | 0.743 0.451 0.428 | 14 | 14.061 | -0.061 | 28.19 | 1.89 |
| Sn20 | 1 | 0.249 0.447 0.430 | 14 | 14.073 | -0.073 | 28.31 | 1.89 |
| Pb1 | 1 | 0.165 0.911 0.664 | 16 | 15.813 | +0.187 | 33.16 | 1.99 |
| Pb2 | 1 | 0.022 0.734 0.356 | 16 | 15.839 | +0.161 | 29.76 | 1.92 |
| Pb3 | 1 | 0.664 0.896 0.666 | 16 | 15.806 | +0.194 | 33.61 | 2.00 |
| Pb4 | 1 | 0.027 0.219 0.335 | 16 | 15.748 | +0.252 | 33.73 | 2.00 |
| C1 | 1 | 0.350 0.291 0.057 | 4 | 1.675 | +2.325 | 3.13 | 0.91 |
| C2 | 1 | 0.338 0.771 0.975 | 4 | 1.692 | +2.308 | 3.13 | 0.91 |
| C3 | 1 | 0.808 0.825 0.948 | 4 | 1.681 | +2.319 | 3.21 | 0.91 |
| C4 | 1 | 0.986 0.325 0.005 | 4 | 1.669 | +2.330 | 3.22 | 0.92 |
| O1 | 1 | 0.202 0.854 0.993 | 6 | 7.259 | -1.259 | 14.72 | 1.52 |
| O2 | 1 | 0.463 0.410 0.018 | 6 | 7.271 | -1.271 | 14.32 | 1.51 |
| O3 | 1 | 0.450 0.764 0.026 | 6 | 7.290 | -1.290 | 15.01 | 1.53 |
| O4 | 1 | 0.814 0.691 0.002 | 6 | 7.292 | -1.292 | 15.61 | 1.55 |
| O5 | 1 | 0.359 0.694 0.903 | 6 | 7.291 | -1.291 | 14.73 | 1.52 |
| O6 | 1 | 0.309 0.179 0.013 | 6 | 7.290 | -1.290 | 13.91 | 1.49 |
| O7 | 1 | 0.926 0.861 0.148 | 6 | 7.322 | -1.322 | 15.27 | 1.54 |
| O8 | 1 | 0.619 0.215 0.877 | 6 | 7.325 | -1.325 | 15.89 | 1.56 |
| O9 | 1 | 0.066 0.461 0.011 | 6 | 7.252 | -1.252 | 12.84 | 1.45 |
| O10 | 1 | 0.830 0.973 0.975 | 6 | 7.268 | -1.268 | 13.48 | 1.48 |
| O11 | 1 | 0.917 0.231 0.078 | 6 | 7.290 | -1.290 | 16.97 | 1.59 |
| O12 | 1 | 0.286 0.295 0.141 | 6 | 7.268 | -1.268 | 15.89 | 1.56 |
| O13 | 1 | 0.983 0.297 0.922 | 6 | 7.313 | -1.313 | 15.14 | 1.53 |
| O14 | 1 | 0.788 0.837 0.865 | 6 | 7.286 | -1.286 | 16.48 | 1.58 |
| O15 | 1 | 0.172 0.636 0.157 | 6 | 7.320 | -1.320 | 14.15 | 1.50 |
| O16 | 1 | 0.353 0.410 0.842 | 6 | 7.324 | -1.324 | 14.23 | 1.50 |

For an error bar the charges were found again in r²SCAN with lighter settings: 500 eV, a 3×3×2 mesh, a grid of 96×96×180 points and no rVV10.

```
* Integrated atomic properties
# Integrable properties 1 to 4
# Id   cp   ncp   Name  Z   mult     Volume            Pop             Lap          electrons
  1    1    1      C    6   --   2.12275366E+01  3.69843170E+00  7.35067963E-02  1.68726541E+00
  2    2    2      C    6   --   2.12126471E+01  3.68395660E+00 -9.18420343E-02  1.70110036E+00
  3    3    3      C    6   --   2.17883798E+01  3.67776553E+00  1.05931684E-01  1.69305160E+00
  4    4    4      C    6   --   2.19613310E+01  3.67726020E+00  3.04823023E-01  1.68297883E+00
  5    5    5      O    8   --   9.92863784E+01  9.27839026E+00  8.29917243E-01  7.25508519E+00
  6    6    6      O    8   --   9.67023879E+01  9.16720376E+00  1.13729941E-01  7.26686509E+00
  7    7    7      O    8   --   1.01212149E+02  9.29700195E+00  1.93922219E-01  7.28809838E+00
  8    8    8      O    8   --   1.05299812E+02  9.23122138E+00 -1.24388216E-01  7.28495326E+00
  9    9    9      O    8   --   9.93967814E+01  9.17633960E+00  3.05328055E-01  7.28962903E+00
  10   10   10     O    8   --   9.38726395E+01  9.26945664E+00  1.61459641E+00  7.28698528E+00
  11   11   11     O    8   --   1.02875764E+02  9.27772008E+00 -1.26620228E+00  7.32142489E+00
  12   12   12     O    8   --   1.06902841E+02  9.25014716E+00 -2.97592434E+00  7.32403426E+00
  13   13   13     O    8   --   8.66008317E+01  9.25276586E+00 -5.29051259E-01  7.24682730E+00
  14   14   14     O    8   --   9.11285475E+01  9.16836427E+00  1.07186133E-01  7.26784635E+00
  15   15   15     O    8   --   1.14447083E+02  9.47306789E+00  2.73765603E+00  7.28305456E+00
  16   16   16     O    8   --   1.07384281E+02  9.15735575E+00 -5.88937486E-01  7.26387581E+00
  17   17   17     O    8   --   1.02181313E+02  9.24024566E+00 -3.94300908E-01  7.31059934E+00
  18   18   18     O    8   --   1.11430736E+02  9.19669495E+00 -1.93478967E-01  7.28280396E+00
  19   19   19     O    8   --   9.52887592E+01  9.29396562E+00 -2.62069139E+00  7.31853413E+00
  20   20   20     O    8   --   9.59744364E+01  9.26111251E+00  1.63058352E+00  7.32415568E+00
  21   21   21     Sn   50  --   1.80080578E+02  4.79226343E+01 -1.96467007E+00  1.26155358E+01
  22   22   22     Sn   50  --   1.61175681E+02  4.79477043E+01 -1.41321502E+00  1.26259384E+01
  23   23   23     Sn   50  --   1.71947962E+02  4.75274261E+01  2.84453888E+00  1.25910222E+01
  24   24   24     Sn   50  --   1.73074361E+02  5.12237156E+01  6.40738771E-01  1.26224718E+01
  25   25   25     Sn   50  --   2.09119867E+02  4.88938223E+01  6.86026224E-01  1.39847532E+01
  26   26   26     Sn   50  --   1.87056668E+02  4.80682593E+01 -1.87473000E+00  1.40968645E+01
  27   27   27     Sn   50  --   1.82220385E+02  4.91961776E+01 -1.71547417E-01  1.40971968E+01
  28   28   28     Sn   50  --   1.87639021E+02  4.78466721E+01  1.31366662E+00  1.40784579E+01
  29   29   29     Sn   50  --   2.05681319E+02  5.06695107E+01  1.16175094E-02  1.40141192E+01
  30   30   30     Sn   50  --   2.32221888E+02  5.03689056E+01 -2.78419809E-01  1.39563195E+01
  31   31   31     Sn   50  --   1.68914823E+02  4.78390525E+01  2.05218819E-01  1.25960581E+01
  32   32   32     Sn   50  --   1.66877246E+02  4.68511792E+01  3.36077726E-01  1.25771048E+01
  33   33   33     Sn   50  --   1.65940375E+02  4.62967815E+01 -9.14830164E-01  1.26102366E+01
  34   34   34     Sn   50  --   1.98903175E+02  4.86418893E+01  2.47714666E-01  1.25993667E+01
  35   35   35     Sn   50  --   1.84251057E+02  4.84175935E+01  1.37971453E+00  1.40699887E+01
  36   36   36     Sn   50  --   2.23568415E+02  4.79003551E+01 -6.39873514E-01  1.39884806E+01
  37   37   37     Sn   50  --   1.92883753E+02  4.62790662E+01  8.33981440E-01  1.40598883E+01
  38   38   38     Sn   50  --   1.96452539E+02  4.93611222E+01 -1.20336021E+00  1.40867780E+01
  39   39   39     Sn   50  --   1.90064772E+02  4.78437462E+01  2.28078021E+00  1.40587148E+01
  40   40   40     Sn   50  --   1.90902467E+02  4.99353550E+01 -9.97991421E-01  1.40711638E+01
  41   41   41     Pb   82  --   2.23904393E+02  7.47060468E+01  8.29323611E-01  1.58166528E+01
  42   42   42     Pb   82  --   2.01438045E+02  7.62725913E+01  1.09895283E+00  1.58503900E+01
  43   43   43     Pb   82  --   2.26871555E+02  8.82112988E+01 -5.61557168E-01  1.58052254E+01
  44   44   44     Pb   82  --   2.27597889E+02  7.64242278E+01 -1.92052120E+00  1.57480959E+01
------------------------------------------------------------------------------------------------
  Sum                            6.34496287E+03  1.44737360E+03  7.54241114E-12  4.55999993E+02
```

critic2 took 4.7 s, reading the grids included, with 16 threads (AMD EPYC).

The error bar is the size of the change in each element's mean. It covers the settings, but neither the functional nor the choice of how to divide space.

| Element | First run (e) | Lighter settings (e) | ± |
| --- | --- | --- | --- |
| Sn | +0.529 | +0.530 | 0.001 |
| Pb | +0.198 | +0.195 | 0.003 |
| C | +2.320 | +2.309 | 0.012 |
| O | -1.291 | -1.288 | 0.003 |

Hirshfeld's rule divides space otherwise. It shares the density at each point among the atoms in proportion to their free, neutral densities, and usually gives smaller charges. Here it was applied to the smooth valence density of the first run.

```
* Integrated atomic properties
# Integrable properties 1 to 4
# Id   cp   ncp   Name  Z   mult     Volume            Pop             Lap          electrons
  1    1    1      C    6   --   6.59062741E+01  5.79442753E+00  3.51139911E+00  3.77903517E+00
  2    2    2      C    6   --   6.36674715E+01  5.76123210E+00  3.48335131E+00  3.79234756E+00
  3    3    3      C    6   --   6.78046387E+01  5.81159814E+00  3.49952472E+00  3.78783115E+00
  4    4    4      C    6   --   6.69869343E+01  5.78723536E+00  3.53898241E+00  3.77308382E+00
  5    5    5      O    8   --   6.56254326E+01  8.19369957E+00 -2.21316322E+00  6.23142414E+00
  6    6    6      O    8   --   6.01167156E+01  8.21128879E+00 -2.45922120E+00  6.21333523E+00
  7    7    7      O    8   --   6.53254106E+01  8.24394474E+00 -2.25614190E+00  6.25279103E+00
  8    8    8      O    8   --   6.75186152E+01  8.24583732E+00 -2.18518137E+00  6.24680180E+00
  9    9    9      O    8   --   6.24469494E+01  8.27656684E+00 -2.40386368E+00  6.22579792E+00
  10   10   10     O    8   --   6.05519321E+01  8.21007563E+00 -2.35567558E+00  6.21845947E+00
  11   11   11     O    8   --   5.95293384E+01  8.40769687E+00 -2.47736787E+00  6.36409480E+00
  12   12   12     O    8   --   6.14821912E+01  8.35526296E+00 -2.43842428E+00  6.37226272E+00
  13   13   13     O    8   --   5.79418441E+01  8.19279303E+00 -2.34916645E+00  6.21223296E+00
  14   14   14     O    8   --   5.79603899E+01  8.17696118E+00 -2.47264012E+00  6.21370346E+00
  15   15   15     O    8   --   6.98261413E+01  8.29314069E+00 -2.28945430E+00  6.22994819E+00
  16   16   16     O    8   --   7.01426601E+01  8.19231778E+00 -2.16182584E+00  6.23928585E+00
  17   17   17     O    8   --   6.26394276E+01  8.28245349E+00 -2.40678928E+00  6.23416035E+00
  18   18   18     O    8   --   7.16511806E+01  8.21798789E+00 -2.15813849E+00  6.25474409E+00
  19   19   19     O    8   --   5.74474299E+01  8.37547242E+00 -2.47598281E+00  6.36778670E+00
  20   20   20     O    8   --   5.73466522E+01  8.36872591E+00 -2.49246678E+00  6.36047920E+00
  21   21   21     Sn   50  --   2.27742158E+02  4.80695168E+01  2.76390654E+00  1.36038194E+01
  22   22   22     Sn   50  --   2.16768988E+02  4.77845287E+01  2.75550180E+00  1.36111486E+01
  23   23   23     Sn   50  --   2.22325452E+02  4.78159969E+01  2.89509410E+00  1.35865338E+01
  24   24   24     Sn   50  --   2.23827369E+02  5.04784182E+01  2.77676436E+00  1.35995905E+01
  25   25   25     Sn   50  --   2.08701788E+02  4.79630675E+01  6.95951002E-02  1.40077405E+01
  26   26   26     Sn   50  --   1.83567898E+02  4.81031252E+01  5.84523942E-02  1.40293341E+01
  27   27   27     Sn   50  --   1.79917658E+02  5.18680772E+01  5.14074600E-02  1.40304378E+01
  28   28   28     Sn   50  --   1.85139403E+02  4.80733578E+01  6.65448962E-02  1.40237808E+01
  29   29   29     Sn   50  --   2.04231458E+02  4.81938580E+01  6.48664617E-02  1.40133211E+01
  30   30   30     Sn   50  --   2.31727437E+02  4.87263158E+01  6.29195757E-02  1.39965320E+01
  31   31   31     Sn   50  --   2.20928421E+02  4.76159571E+01  2.88173319E+00  1.35833459E+01
  32   32   32     Sn   50  --   2.18893961E+02  4.93575193E+01  2.97838332E+00  1.35916299E+01
  33   33   33     Sn   50  --   2.13380674E+02  4.81698290E+01  2.96185530E+00  1.36284117E+01
  34   34   34     Sn   50  --   2.56413932E+02  5.00026282E+01  2.72097705E+00  1.35594670E+01
  35   35   35     Sn   50  --   1.82231513E+02  4.88406818E+01  3.74790315E-02  1.40200492E+01
  36   36   36     Sn   50  --   2.21368243E+02  4.83239047E+01  3.25989191E-02  1.40075046E+01
  37   37   37     Sn   50  --   1.89066291E+02  4.88179309E+01  4.48781522E-02  1.40158945E+01
  38   38   38     Sn   50  --   1.91955123E+02  4.81211882E+01  7.25686327E-02  1.40299014E+01
  39   39   39     Sn   50  --   1.88601601E+02  4.84203052E+01  4.72094848E-02  1.40198739E+01
  40   40   40     Sn   50  --   1.87332677E+02  4.84988014E+01  4.42772809E-02  1.40188228E+01
  41   41   41     Pb   82  --   2.34138159E+02  7.56880800E+01 -2.91277439E-02  1.59246387E+01
  42   42   42     Pb   82  --   2.10383096E+02  8.49090936E+01  2.73674677E-02  1.59360359E+01
  43   43   43     Pb   82  --   2.35171398E+02  7.60858107E+01  5.73147920E-02  1.59081315E+01
  44   44   44     Pb   82  --   2.39230542E+02  7.71809624E+01  1.19678059E-01  1.58844496E+01
------------------------------------------------------------------------------------------------
  Sum                            6.34496287E+03  1.44250767E+03  2.55766200E-10  4.56000001E+02
```

critic2 took 17.3 s, reading the grids included, with 16 threads (AMD EPYC).

| Element | Valence | Mean N | Hirshfeld charge (e) | Bader charge (e) |
| --- | --- | --- | --- | --- |
| Sn | 14 | 13.849 | +0.151 | +0.529 |
| Pb | 16 | 15.913 | +0.087 | +0.198 |
| C | 4 | 3.783 | +0.217 | +2.320 |
| O | 6 | 6.265 | -0.265 | -1.291 |

The nominal charges are oxidation states that were assumed with the composition, and not calculated, so they need not be this structure's. Against them the mean Bader charges are Sn +0.53 for +2 (26%), Pb +0.20 for +2 (10%), C +2.32 for -4 (the opposite sign) and O -1.29 for -2 (65%).

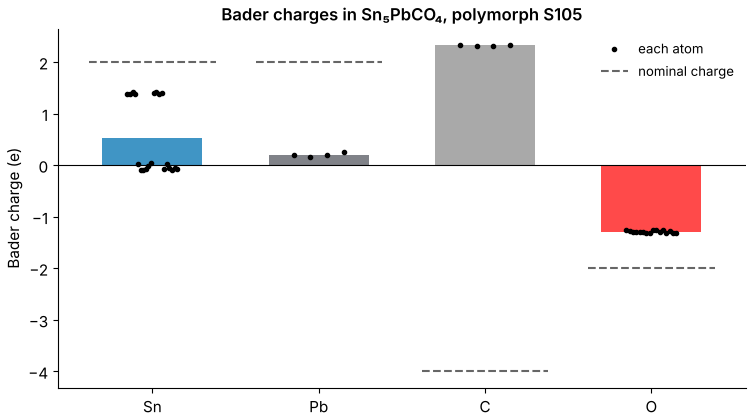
The Bader charge of each atom (dots) and each element's mean (bars), with the assumed nominal charges (dashed).

Neighbours are pairs with no third atom in the sphere that they span, and within 1.2 times either atom's nearest distance, with each distance scaled by the two covalent radii. A contact with under a fifth of the density of the densest one between the same elements is left out, as is one whose line dips twice. Along each pair's straight line the density of all electrons was interpolated, and its least value found. That lies close to the bond critical point of an unbent bond. It is low where closed shells touch, and higher where electrons are shared. Its place divides the distance into two radii.

| Pair | Distance (Å) | In the cell | Least density (e/Å³) | First radius (Å) | Second radius (Å) |
| --- | --- | --- | --- | --- | --- |
| C3–O4 | 1.254 | 1 | 2.597 | 0.41 | 0.84 |
| C1–O12 | 1.271 | 1 | 2.541 | 0.42 | 0.85 |
| C3–O14 | 1.271 | 1 | 2.535 | 0.42 | 0.85 |
| C4–O11 | 1.271 | 1 | 2.481 | 0.42 | 0.85 |
| C1–O6 | 1.275 | 1 | 2.476 | 0.42 | 0.85 |
| C2–O3 | 1.283 | 1 | 2.467 | 0.42 | 0.86 |
| C2–O1 | 1.285 | 1 | 2.451 | 0.42 | 0.86 |
| C4–O13 | 1.286 | 1 | 2.429 | 0.42 | 0.86 |
| C2–O5 | 1.293 | 1 | 2.379 | 0.43 | 0.87 |
| C4–O9 | 1.306 | 1 | 2.341 | 0.44 | 0.86 |
| C1–O2 | 1.318 | 1 | 2.253 | 0.45 | 0.87 |
| C3–O10 | 1.345 | 1 | 2.119 | 0.46 | 0.89 |
| Sn14–O7 | 2.046 | 1 | 0.694 | 1.04 | 1.00 |
| Sn2–O8 | 2.055 | 1 | 0.679 | 1.05 | 1.01 |
| Sn4–O15 | 2.072 | 1 | 0.653 | 1.06 | 1.02 |
| Sn11–O16 | 2.075 | 1 | 0.649 | 1.06 | 1.02 |
| Sn1–O16 | 2.083 | 1 | 0.638 | 1.06 | 1.02 |
| Sn1–O8 | 2.088 | 1 | 0.627 | 1.06 | 1.02 |
| Sn3–O15 | 2.120 | 1 | 0.585 | 1.08 | 1.04 |
| Sn13–O7 | 2.129 | 1 | 0.574 | 1.09 | 1.04 |
| Sn12–O16 | 2.133 | 1 | 0.577 | 1.09 | 1.05 |
| Sn14–O10 | 2.163 | 1 | 0.521 | 1.10 | 1.06 |
| Sn3–O7 | 2.184 | 1 | 0.511 | 1.11 | 1.07 |
| Sn14–O11 | 2.188 | 1 | 0.477 | 1.12 | 1.07 |
| Sn13–O15 | 2.193 | 1 | 0.509 | 1.12 | 1.07 |
| Sn13–O1 | 2.222 | 1 | 0.478 | 1.11 | 1.11 |
| Sn2–O10 | 2.236 | 1 | 0.453 | 1.12 | 1.12 |
| Sn1–O6 | 2.243 | 1 | 0.427 | 1.14 | 1.10 |
| Sn12–O2 | 2.244 | 1 | 0.427 | 1.14 | 1.10 |
| Sn12–O8 | 2.247 | 1 | 0.449 | 1.15 | 1.10 |
| Sn11–O5 | 2.269 | 1 | 0.411 | 1.16 | 1.11 |
| Sn4–O12 | 2.282 | 1 | 0.423 | 1.14 | 1.14 |
| Sn11–O9 | 2.285 | 1 | 0.419 | 1.14 | 1.14 |
| Sn4–O2 | 2.319 | 1 | 0.381 | 1.16 | 1.16 |
| Sn2–O14 | 2.352 | 1 | 0.368 | 1.20 | 1.15 |
| Sn4–O3 | 2.356 | 1 | 0.336 | 1.20 | 1.15 |
| Sn2–O13 | 2.399 | 1 | 0.299 | 1.22 | 1.18 |
| Sn3–O4 | 2.408 | 1 | 0.296 | 1.23 | 1.18 |
| Sn3–O9 | 2.470 | 1 | 0.272 | 1.26 | 1.21 |
| Sn12–O5 | 2.499 | 1 | 0.253 | 1.27 | 1.22 |
| Sn6–Pb2 | 3.119 | 1 | 0.215 | 1.56 | 1.56 |
| Sn18–Pb2 | 3.124 | 1 | 0.220 | 1.56 | 1.56 |
| Sn8–Pb2 | 3.138 | 1 | 0.209 | 1.57 | 1.57 |
| Sn19–Pb2 | 3.143 | 1 | 0.210 | 1.54 | 1.60 |
| Sn18–Pb3 | 3.147 | 1 | 0.212 | 1.57 | 1.57 |
| Sn20–Pb2 | 3.150 | 1 | 0.207 | 1.57 | 1.57 |
| Sn18–Pb1 | 3.158 | 1 | 0.208 | 1.58 | 1.58 |
| Sn8–Pb4 | 3.182 | 1 | 0.199 | 1.59 | 1.59 |
| Sn15–Pb1 | 3.182 | 1 | 0.197 | 1.59 | 1.59 |
| Sn7–Pb1 | 3.184 | 1 | 0.198 | 1.59 | 1.59 |
| Sn6–Pb3 | 3.190 | 1 | 0.194 | 1.59 | 1.59 |
| Sn7–Pb4 | 3.195 | 1 | 0.193 | 1.60 | 1.60 |
| Sn19–Pb4 | 3.195 | 1 | 0.195 | 1.60 | 1.60 |
| Sn17–Pb3 | 3.196 | 1 | 0.196 | 1.60 | 1.60 |
| Sn8–Pb1 | 3.200 | 1 | 0.191 | 1.60 | 1.60 |
| Sn15–Pb3 | 3.201 | 1 | 0.191 | 1.60 | 1.60 |
| Sn20–Pb4 | 3.205 | 1 | 0.193 | 1.60 | 1.60 |
| Sn6–Pb4 | 3.215 | 1 | 0.186 | 1.61 | 1.61 |
| Sn17–Pb1 | 3.217 | 1 | 0.189 | 1.61 | 1.61 |
| Sn7–Pb3 | 3.249 | 1 | 0.178 | 1.62 | 1.62 |
| Sn13–Pb2 | 3.395 | 1 | 0.115 | 1.63 | 1.77 |
| Sn11–Pb1 | 3.713 | 1 | 0.082 | 1.89 | 1.82 |
| Sn19–Sn9 | 3.039 | 1 | 0.241 | 1.55 | 1.49 |
| Sn16–Sn17 | 3.050 | 1 | 0.238 | 1.49 | 1.56 |
| Sn20–Sn5 | 3.050 | 1 | 0.238 | 1.56 | 1.49 |
| Sn18–Sn5 | 3.051 | 1 | 0.235 | 1.53 | 1.53 |
| Sn18–Sn9 | 3.053 | 1 | 0.234 | 1.53 | 1.53 |
| Sn7–Sn9 | 3.057 | 1 | 0.233 | 1.56 | 1.50 |
| Sn17–Sn9 | 3.070 | 1 | 0.230 | 1.53 | 1.53 |
| Sn10–Sn6 | 3.073 | 1 | 0.228 | 1.51 | 1.57 |
| Sn5–Sn7 | 3.075 | 1 | 0.228 | 1.51 | 1.57 |
| Sn16–Sn8 | 3.075 | 1 | 0.226 | 1.51 | 1.57 |
| Sn15–Sn9 | 3.076 | 1 | 0.226 | 1.57 | 1.51 |
| Sn10–Sn19 | 3.077 | 1 | 0.229 | 1.51 | 1.57 |
| Sn15–Sn5 | 3.079 | 1 | 0.224 | 1.57 | 1.51 |
| Sn16–Sn19 | 3.081 | 1 | 0.226 | 1.51 | 1.57 |
| Sn17–Sn5 | 3.082 | 1 | 0.227 | 1.57 | 1.51 |
| Sn16–Sn6 | 3.086 | 1 | 0.222 | 1.51 | 1.57 |
| Sn10–Sn8 | 3.092 | 1 | 0.222 | 1.52 | 1.58 |
| Sn16–Sn20 | 3.103 | 1 | 0.220 | 1.52 | 1.58 |
| Sn10–Sn15 | 3.104 | 1 | 0.213 | 1.52 | 1.58 |
| Sn10–Sn20 | 3.115 | 1 | 0.216 | 1.56 | 1.56 |
| Sn6–Sn7 | 3.260 | 1 | 0.175 | 1.63 | 1.63 |
| Sn15–Sn6 | 3.265 | 1 | 0.175 | 1.63 | 1.63 |
| Sn7–Sn8 | 3.285 | 1 | 0.169 | 1.64 | 1.64 |
| Sn15–Sn8 | 3.289 | 1 | 0.169 | 1.64 | 1.64 |
| Sn19–Sn7 | 3.364 | 1 | 0.154 | 1.68 | 1.68 |
| Sn17–Sn8 | 3.367 | 1 | 0.152 | 1.68 | 1.68 |
| Sn15–Sn20 | 3.370 | 1 | 0.152 | 1.69 | 1.69 |
| Sn15–Sn19 | 3.375 | 1 | 0.151 | 1.69 | 1.69 |
| Sn17–Sn6 | 3.380 | 1 | 0.150 | 1.69 | 1.69 |
| Sn20–Sn7 | 3.383 | 1 | 0.149 | 1.69 | 1.69 |
| Sn18–Sn6 | 3.390 | 1 | 0.149 | 1.70 | 1.70 |
| Sn18–Sn8 | 3.412 | 1 | 0.145 | 1.71 | 1.71 |
| Sn17–Sn20 | 3.516 | 1 | 0.127 | 1.76 | 1.76 |
| Sn17–Sn19 | 3.545 | 1 | 0.124 | 1.77 | 1.77 |
| Sn12–Sn9 | 3.557 | 1 | 0.098 | 1.71 | 1.85 |
| Sn18–Sn20 | 3.599 | 1 | 0.116 | 1.80 | 1.80 |
| Sn18–Sn19 | 3.635 | 1 | 0.112 | 1.82 | 1.82 |
| Sn11–Sn5 | 3.650 | 1 | 0.085 | 1.79 | 1.86 |

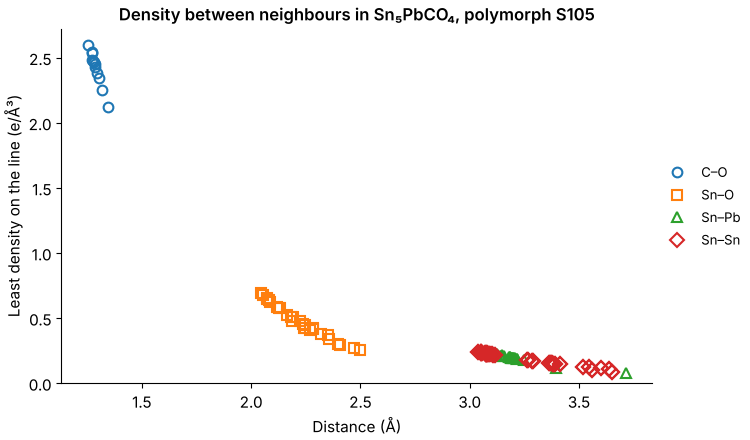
The least electron density on the straight line between each pair of neighbours, against their distance.

This is the density in e/Å³ along the densest contact of each pair of elements, against the share of the way from the first atom to the second.

| Share | C–O, 1.25 Å | Sn–O, 2.05 Å | Sn–Pb, 3.12 Å | Sn–Sn, 3.04 Å |
| --- | --- | --- | --- | --- |
| 0.15 | 15.2 | 32.8 | 15.3 | 16.5 |
| 0.20 | 5.53 | 21.4 | 5.04 | 5.74 |
| 0.25 | 3.16 | 11.6 | 1.67 | 1.91 |
| 0.30 | 2.65 | 5.49 | 0.708 | 0.776 |
| 0.35 | 2.6 | 2.58 | 0.406 | 0.424 |
| 0.40 | 2.7 | 1.33 | 0.288 | 0.298 |
| 0.45 | 2.87 | 0.841 | 0.236 | 0.251 |
| 0.50 | 3.09 | 0.698 | 0.22 | 0.241 |
| 0.55 | 3.41 | 0.741 | 0.238 | 0.259 |
| 0.60 | 3.83 | 0.933 | 0.31 | 0.314 |
| 0.65 | 4.38 | 1.31 | 0.495 | 0.445 |
| 0.70 | 5.05 | 1.94 | 0.974 | 0.795 |
| 0.75 | 5.86 | 2.93 | 2.33 | 1.92 |
| 0.80 | 7.32 | 4.37 | 6.3 | 5.72 |
| 0.85 | 14.1 | 6.2 | 16.8 | 16.5 |

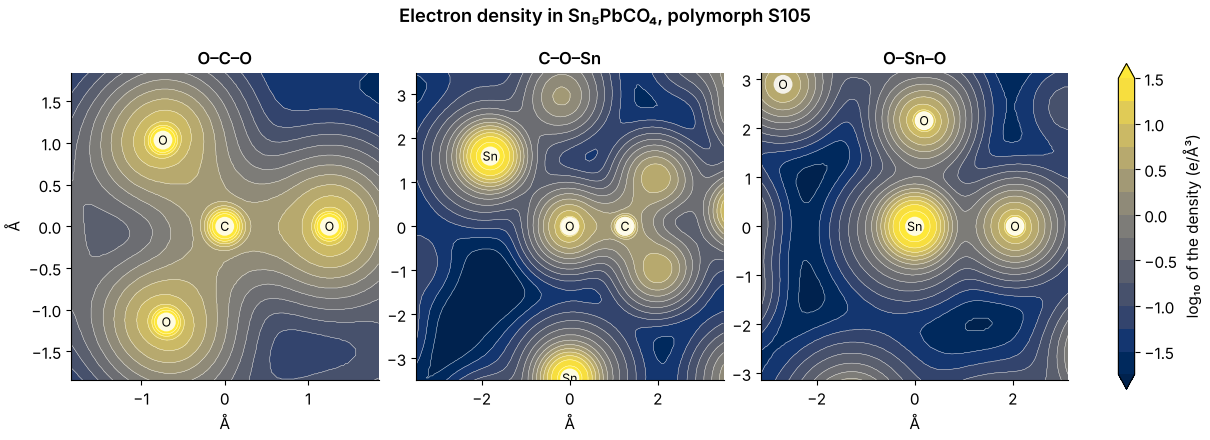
The density of all electrons in planes through O–C–O, C–O–Sn and O–Sn–O, with contours a quarter of a decade apart. Atoms within 0.35 Å of a plane are labelled.

The electron localisation function, ELF, is near 1 where electrons pair, 0.5 in a uniform gas, and near 0 between closed shells. It was found from the smooth valence orbitals on a grid of 48×50×90 points, so it is only qualitative near a nucleus, and means nothing inside the cores. These are its values along the same lines.

| Share | C–O | Sn–O | Sn–Pb | Sn–Sn |
| --- | --- | --- | --- | --- |
| 0.25 | 0.49 | 0.03 | 0.28 | 0.24 |
| 0.30 | 0.69 | 0.10 | 0.35 | 0.31 |
| 0.35 | 0.81 | 0.18 | 0.36 | 0.29 |
| 0.40 | 0.86 | 0.23 | 0.42 | 0.32 |
| 0.45 | 0.88 | 0.25 | 0.47 | 0.43 |
| 0.50 | 0.87 | 0.28 | 0.41 | 0.51 |
| 0.55 | 0.85 | 0.41 | 0.32 | 0.49 |
| 0.60 | 0.81 | 0.62 | 0.29 | 0.39 |
| 0.65 | 0.74 | 0.78 | 0.35 | 0.35 |
| 0.70 | 0.65 | 0.83 | 0.39 | 0.34 |
| 0.75 | 0.52 | 0.82 | 0.27 | 0.26 |

| Pair | Mean ELF where the density is least |
| --- | --- |
| C–O | 0.78 |
| Sn–O | 0.22 |
| Sn–Pb | 0.36 |
| Sn–Sn | 0.41 |

Its maxima above 0.6 that lie over 0.45 Å from every nucleus mark bonding pairs, lone pairs, or the closed outer shell of an anion or a cation. One this close to a heavy atom can lie inside its core. In a void with almost no density the function is unreliable. Those over 0.5 Å beyond the nearest atom's covalent radius aren't listed. This is the highest beside each site.

| Nearest site | ELF | Fractional position | Distance (Å) | Next nearest | Its distance (Å) |
| --- | --- | --- | --- | --- | --- |
| O1 | 0.91 | 0.146 0.860 0.967 | 0.64 | C2 | 1.71 |
| O11 | 0.90 | 0.917 0.260 0.111 | 0.57 | C4 | 1.59 |
| O14 | 0.90 | 0.792 0.780 0.844 | 0.58 | C3 | 1.66 |
| O12 | 0.90 | 0.229 0.240 0.156 | 0.63 | C1 | 1.60 |
| O4 | 0.90 | 0.792 0.620 0.989 | 0.67 | C3 | 1.69 |
| O3 | 0.90 | 0.521 0.740 0.011 | 0.61 | C2 | 1.66 |
| O6 | 0.90 | 0.250 0.140 0.033 | 0.58 | C1 | 1.58 |
| O5 | 0.89 | 0.417 0.640 0.900 | 0.63 | C2 | 1.69 |
| O9 | 0.89 | 0.104 0.460 0.044 | 0.63 | C4 | 1.69 |
| O13 | 0.89 | 0.938 0.240 0.922 | 0.59 | C4 | 1.59 |
| O2 | 0.89 | 0.458 0.460 0.044 | 0.60 | C1 | 1.60 |
| O10 | 0.89 | 0.896 0.980 0.989 | 0.60 | C3 | 1.68 |
| C1 | 0.88 | 0.333 0.240 0.033 | 0.60 | O6 | 0.67 |
| C2 | 0.88 | 0.271 0.800 0.989 | 0.60 | O1 | 0.70 |
| C4 | 0.87 | 0.979 0.320 0.967 | 0.58 | O13 | 0.71 |
| C3 | 0.87 | 0.792 0.820 0.911 | 0.60 | O14 | 0.69 |
| O7 | 0.87 | 0.917 0.860 0.189 | 0.59 | Sn13 | 2.21 |
| O16 | 0.87 | 0.375 0.420 0.800 | 0.61 | Sn1 | 2.23 |
| O8 | 0.87 | 0.604 0.200 0.922 | 0.66 | Sn1 | 2.25 |
| O15 | 0.86 | 0.146 0.620 0.200 | 0.63 | Sn3 | 2.18 |
| Sn14 | 0.85 | 0.562 0.100 0.133 | 1.56 | C1 | 2.60 |
| Sn13 | 0.84 | 0.312 0.980 0.189 | 1.51 | O12 | 2.58 |
| Sn1 | 0.83 | 0.292 0.020 0.822 | 1.51 | O1 | 2.67 |
| Sn3 | 0.83 | 0.792 0.460 0.189 | 1.50 | O11 | 2.73 |
| Sn12 | 0.81 | 0.771 0.540 0.833 | 1.49 | O14 | 2.53 |
| Sn11 | 0.79 | 0.000 0.620 0.811 | 1.50 | O14 | 2.55 |
| Sn4 | 0.77 | 0.562 0.560 0.189 | 1.43 | Sn3 | 2.80 |
| Sn2 | 0.74 | 0.021 0.120 0.778 | 1.44 | Pb1 | 2.67 |
| Sn16 | 0.68 | 0.562 0.780 0.256 | 1.50 | Sn14 | 2.81 |
| Sn10 | 0.68 | 0.604 0.240 0.244 | 1.50 | Sn14 | 2.88 |
| Sn5 | 0.65 | 0.125 0.360 0.744 | 1.50 | Sn11 | 2.55 |

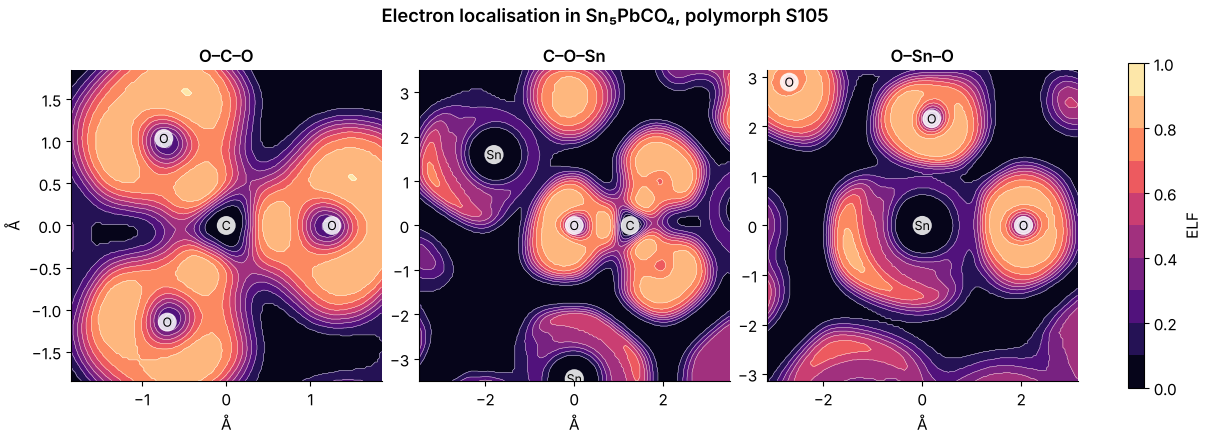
The electron localisation function of the valence electrons in planes through O–C–O, C–O–Sn and O–Sn–O. Atoms within 0.35 Å of a plane are labelled, and values inside their cores mean nothing. Any specks or ragged edges where the density is low are numerical noise.

VASP averages an electron's electrostatic energy in the smooth density over a small sphere round each nucleus. Between atoms of one element, a lower energy tends to bind the core electrons more tightly. It isn't a core level, which also feels exchange and correlation, and the true shape of the atom's own shells inside its sphere. So calculated core levels can split by more or less. These are VASP's values in eV, with the atoms in order of atomic number.

```
 average (electrostatic) potential at core
       1-122.0853       2-121.8230       3-121.7797       4-122.2169       5-121.4183
       6-121.9848       7-121.2226       8-121.2225       9-121.6589      10-121.7400
      11-120.5453      12-120.4697      13-121.8785      14-121.9633      15-121.8292
      16-121.4075      17-121.7500      18-121.1509      19-120.4029      20-120.6088
      21 -82.3683      22 -82.4714      23 -82.4198      24 -82.5109      25 -82.0219
      26 -82.1658      27 -82.1492      28 -82.1671      29 -81.9940      30 -82.0762
      31 -82.5490      32 -82.2999      33 -82.1650      34 -82.6101      35 -82.1974
      36 -82.0532      37 -82.1478      38 -82.0737      39 -82.1357      40 -82.1370
      41 -57.4738      42 -57.3609      43 -57.4675      44 -57.4694
```

| Site | Energy at the core (eV) | Below the element's mean (eV) | Madelung potential of the Bader charges (V) | Of the nominal charges (V) |
| --- | --- | --- | --- | --- |
| Sn1 | -82.368 | +0.13 | -15.14 | -78.89 |
| Sn2 | -82.471 | +0.24 | -13.59 | -65.59 |
| Sn3 | -82.420 | +0.18 | -15.52 | -76.51 |
| Sn4 | -82.511 | +0.28 | -13.58 | -75.86 |
| Sn5 | -82.022 | -0.21 | +0.82 | +46.02 |
| Sn6 | -82.166 | -0.07 | +1.49 | +70.14 |
| Sn7 | -82.149 | -0.09 | +1.83 | +69.75 |
| Sn8 | -82.167 | -0.07 | +1.56 | +69.51 |
| Sn9 | -81.994 | -0.24 | +0.58 | +46.76 |
| Sn10 | -82.076 | -0.16 | +0.80 | +41.68 |
| Sn11 | -82.549 | +0.31 | -14.37 | -82.78 |
| Sn12 | -82.300 | +0.06 | -15.95 | -83.60 |
| Sn13 | -82.165 | -0.07 | -15.39 | -81.01 |
| Sn14 | -82.610 | +0.37 | -14.69 | -84.19 |
| Sn15 | -82.197 | -0.04 | +1.38 | +69.29 |
| Sn16 | -82.053 | -0.18 | +1.03 | +47.43 |
| Sn17 | -82.148 | -0.09 | +1.12 | +66.68 |
| Sn18 | -82.074 | -0.16 | +1.59 | +66.00 |
| Sn19 | -82.136 | -0.10 | +1.27 | +67.14 |
| Sn20 | -82.137 | -0.10 | +1.32 | +66.65 |
| Pb1 | -57.474 | +0.03 | +0.37 | +35.24 |
| Pb2 | -57.361 | -0.08 | -0.84 | +43.54 |
| Pb3 | -57.468 | +0.02 | -0.59 | +33.08 |
| Pb4 | -57.469 | +0.03 | -1.58 | +32.77 |
| C1 | -122.085 | +0.11 | -36.20 | -94.29 |
| C2 | -121.823 | -0.15 | -36.45 | -97.58 |
| C3 | -121.780 | -0.20 | -35.84 | -90.48 |
| C4 | -122.217 | +0.24 | -36.61 | -99.01 |
| O1 | -121.418 | +0.09 | +15.23 | -105.77 |
| O2 | -121.985 | +0.66 | +16.10 | -103.53 |
| O3 | -121.223 | -0.11 | +16.92 | -103.83 |
| O4 | -121.222 | -0.11 | +17.04 | -104.26 |
| O5 | -121.659 | +0.33 | +16.69 | -88.60 |
| O6 | -121.740 | +0.41 | +16.58 | -108.22 |
| O7 | -120.545 | -0.78 | +11.19 | -30.55 |
| O8 | -120.470 | -0.86 | +11.67 | -42.57 |
| O9 | -121.879 | +0.55 | +15.63 | -111.42 |
| O10 | -121.963 | +0.63 | +15.77 | -97.93 |
| O11 | -121.829 | +0.50 | +17.01 | -91.49 |
| O12 | -121.407 | +0.08 | +17.40 | -71.53 |
| O13 | -121.750 | +0.42 | +17.48 | -89.86 |
| O14 | -121.151 | -0.18 | +18.36 | -70.29 |
| O15 | -120.403 | -0.93 | +11.45 | -32.96 |
| O16 | -120.609 | -0.72 | +11.47 | -31.42 |

The Madelung potentials are Ewald sums over point charges at the other nuclei. A higher one binds electrons more tightly, but it leaves out the atom's own charge and the shapes of its neighbours, so it need not follow small shifts. Their energy, E = ½ Σ qV, is -9.32 eV per atom with the Bader charges and 52.05 with the nominal ones.

## Thermal expansion and heat capacity of polymorph S105

The phonons here are calculated in the learned interatomic potential that was used for the structure search.

A harmonic crystal doesn't expand. A real one does because its frequencies change with strain, so that straining it can lower the phonons' free energy at the cost of some elastic energy. Two routes are taken. The first expands to first order about the static structure, which gives every direction. The second finds the least of the free energy over several volumes, which also gives the bulk modulus against temperature, but it keeps the static shape of the cell at each volume. Neither includes the change of frequency that the phonons' own amplitudes bring.

### Polymorph S105

The structure (P1, 44 atoms) was taken from DFT and relaxed again in the learned potential, since phonons need a structure at rest in the forces that are used. Its volume went from 21.369 to 21.210 Å³ per atom, a change of −0.7%, and the furthest that an atom moved within the cell was 0.308 Å. The conventional cell is then a = 7.913, b = 8.178 and c = 14.829 Å, with α = 81.5°, β = 79.5° and γ = 88.7°.

The force constants come from moving each of the 44 atoms of the primitive cell by ±0.02 Å along three axes, in a supercell of 2024 atoms whose shortest repeat is 36.6 Å. On a mesh of 10×8×4 wave vectors, which avoids Γ, the frequencies reach 47.59 THz and average 9.21 THz. As interpolated, the lowest is imaginary, at 0.07i THz, and the 0.03% of the modes that are imaginary or under 0.1 THz are left out of every sum.

The softest interpolated modes were calculated again in supercells that hold their wave vectors, which are given in the conventional cell's reciprocal axes.

| q | Atoms in the supercell | Lowest mode as interpolated (THz) | Calculated directly (THz) |
| --- | --- | --- | --- |
| (−1/8, 1/16, 1/8) | 704 | 0.11i | 0.14 |

The mesh's modes are spread as follows, per atom of the crystal. Each mode is divided among the elements by their shares of its kinetic energy.

| Frequency (THz) | All | C | O | Sn | Pb |
| --- | --- | --- | --- | --- | --- |
| 0.00 to 1.59 | 0.5430 | 0.0047 | 0.0284 | 0.3335 | 0.1765 |
| 1.59 to 3.17 | 0.7087 | 0.0089 | 0.0703 | 0.5545 | 0.0750 |
| 3.17 to 4.76 | 0.5061 | 0.0122 | 0.1308 | 0.3421 | 0.0210 |
| 4.76 to 6.35 | 0.1737 | 0.0084 | 0.0951 | 0.0701 | 0.0002 |
| 6.35 to 7.93 | 0.1547 | 0.0102 | 0.1118 | 0.0327 | 0.0000 |
| 7.93 to 9.52 | 0.1635 | 0.0073 | 0.1390 | 0.0171 | 0.0000 |
| 9.52 to 11.11 | 0.0361 | 0.0022 | 0.0304 | 0.0035 | 0.0000 |
| 11.11 to 12.69 | 0.0321 | 0.0001 | 0.0305 | 0.0014 | 0.0000 |
| 12.69 to 14.28 | 0.0227 | 0.0002 | 0.0209 | 0.0016 | 0.0000 |
| 14.28 to 15.87 | 0.0227 | 0.0001 | 0.0209 | 0.0017 | 0.0000 |
| 15.87 to 17.45 | 0.0455 | 0.0003 | 0.0424 | 0.0028 | 0.0000 |
| 17.45 to 19.04 | 0.0455 | 0.0003 | 0.0433 | 0.0019 | 0.0000 |
| 19.04 to 20.62 | 0.0564 | 0.0030 | 0.0533 | 0.0001 | 0.0000 |
| 20.62 to 22.21 | 0.0572 | 0.0037 | 0.0534 | 0.0001 | 0.0000 |
| 22.21 to 23.80 | 0.0682 | 0.0067 | 0.0613 | 0.0002 | 0.0000 |
| 23.80 to 25.38 | 0.0682 | 0.0523 | 0.0158 | 0.0000 | 0.0000 |
| 25.38 to 26.97 | 0.0227 | 0.0178 | 0.0049 | 0.0000 | 0.0000 |
| 30.14 to 31.73 | 0.0227 | 0.0026 | 0.0201 | 0.0000 | 0.0000 |
| 31.73 to 33.32 | 0.0682 | 0.0010 | 0.0671 | 0.0000 | 0.0000 |
| 38.08 to 39.66 | 0.0068 | 0.0042 | 0.0026 | 0.0000 | 0.0000 |
| 39.66 to 41.25 | 0.0386 | 0.0256 | 0.0130 | 0.0000 | 0.0000 |
| 41.25 to 42.84 | 0.0418 | 0.0309 | 0.0108 | 0.0000 | 0.0000 |
| 42.84 to 44.42 | 0.0381 | 0.0279 | 0.0102 | 0.0000 | 0.0000 |
| 44.42 to 46.01 | 0.0131 | 0.0097 | 0.0033 | 0.0000 | 0.0000 |
| 46.01 to 47.60 | 0.0435 | 0.0323 | 0.0111 | 0.0000 | 0.0000 |

#### Heat capacity and entropy

With x = hν/kT, a mode adds k·x²eˣ/(eˣ − 1)² to the heat capacity, k[x/(eˣ − 1) − ln(1 − e⁻ˣ)] to the entropy, and hν/2 + kT ln(1 − e⁻ˣ) to the free energy. These are averaged over the mesh, and given per atom. The mean square frequency is 219.74 THz², which corresponds to a Debye temperature of (h/k)·√(5⟨ν²⟩/3) = 918 K.

| T (K) | Free energy (meV) | Energy (meV) | Entropy (k) | Cv (k) | Cv (J/(g K)) |
| --- | --- | --- | --- | --- | --- |
| 0 | 57.13 | 57.13 | 0.0000 | 0.0000 | 0.0000 |
| 30 | 56.71 | 57.90 | 0.4595 | 0.7150 | 0.0746 |
| 40 | 56.21 | 58.63 | 0.7009 | 0.9678 | 0.1010 |
| 50 | 55.50 | 59.55 | 0.9399 | 1.1747 | 0.1225 |
| 75 | 52.87 | 62.51 | 1.4912 | 1.5393 | 0.1606 |
| 100 | 49.13 | 66.09 | 1.9679 | 1.7698 | 0.1846 |
| 125 | 44.44 | 70.08 | 2.3808 | 1.9273 | 0.2010 |
| 150 | 38.91 | 74.36 | 2.7429 | 2.0436 | 0.2132 |
| 200 | 25.73 | 83.55 | 3.3553 | 2.2114 | 0.2307 |
| 250 | 10.15 | 93.36 | 3.8625 | 2.3340 | 0.2435 |
| 300 | −7.45 | 103.63 | 4.2969 | 2.4307 | 0.2536 |
| 350 | −26.81 | 114.28 | 4.6777 | 2.5095 | 0.2618 |
| 400 | −47.71 | 125.24 | 5.0172 | 2.5750 | 0.2686 |
| 450 | −69.99 | 136.45 | 5.3238 | 2.6297 | 0.2743 |
| 500 | −93.54 | 147.88 | 5.6033 | 2.6757 | 0.2791 |
| 600 | −144.01 | 171.27 | 6.0978 | 2.7475 | 0.2866 |
| 700 | −198.45 | 195.18 | 6.5255 | 2.7995 | 0.2920 |
| 800 | −256.33 | 219.48 | 6.9019 | 2.8378 | 0.2960 |
| 900 | −317.28 | 244.06 | 7.2379 | 2.8666 | 0.2990 |
| 1000 | −380.98 | 268.86 | 7.5411 | 2.8886 | 0.3013 |

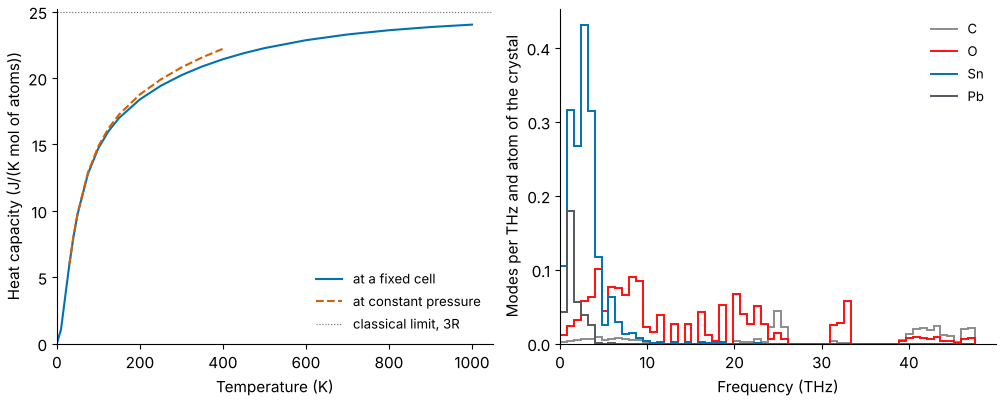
The lattice's heat capacity in S105 (left), and the density of the phonons from which it comes, divided among the elements by their shares of each mode's kinetic energy (right). The curve at constant pressure ends before the strain from warming passes 1.7% in the mean or 3% in one direction.

#### Stiffness

The cell was strained by ±0.6% in each of the six Voigt directions, with shears as engineering strains, and its atoms were relaxed each time. x, y and z are the Cartesian axes in which the conventional cell's unit vectors are a = (1.000, 0.009, −0.002), b = (0.013, 1.000, 0.000), c = (0.183, 0.145, 0.972). Stresses are in GPa, and positive in tension.

| Strain | xx | yy | zz | yz | xz | xy | Energy (meV/atom) | Largest shift (Å) |
| --- | --- | --- | --- | --- | --- | --- | --- | --- |
| +xx | 0.272 | 0.172 | 0.037 | 0.003 | −0.001 | −0.019 | 0.109 | 0.019 |
| −xx | −0.282 | −0.178 | −0.038 | −0.003 | 0.002 | 0.018 | 0.113 | 0.019 |
| +yy | 0.174 | 0.260 | 0.068 | 0.010 | 0.007 | 0.007 | 0.106 | 0.051 |
| −yy | −0.175 | −0.277 | −0.071 | −0.010 | −0.007 | −0.006 | 0.109 | 0.044 |
| +zz | 0.037 | 0.068 | 0.151 | 0.007 | 0.002 | 0.018 | 0.062 | 0.023 |
| −zz | −0.039 | −0.072 | −0.159 | −0.006 | 0.000 | −0.021 | 0.064 | 0.023 |
| +yz | 0.004 | 0.010 | 0.008 | 0.041 | 0.009 | −0.005 | 0.018 | 0.013 |
| −yz | −0.004 | −0.009 | −0.008 | −0.041 | −0.008 | 0.002 | 0.018 | 0.014 |
| +xz | 0.000 | 0.008 | 0.003 | 0.009 | 0.019 | −0.005 | 0.009 | 0.028 |
| −xz | 0.001 | −0.006 | −0.004 | −0.005 | −0.018 | 0.002 | 0.007 | 0.025 |
| +xy | −0.018 | 0.004 | 0.022 | −0.004 | −0.005 | 0.020 | 0.010 | 0.065 |
| −xy | 0.016 | −0.007 | −0.020 | 0.006 | 0.005 | −0.033 | 0.012 | 0.063 |

Each column of the stiffness is the difference between two such stresses over 0.012. So C₁₁ = (0.272 − (−0.282))/0.012 = 46.1 GPa. Making the matrix symmetric and giving it the relaxed structure's symmetry changes no entry by more than 0.2 GPa.

| C (GPa) | xx | yy | zz | yz | xz | xy |
| --- | --- | --- | --- | --- | --- | --- |
| xx | 46.1 | 29.1 | 6.3 | 0.6 | −0.1 | −3.0 |
| yy | 29.1 | 44.7 | 11.6 | 1.6 | 1.2 | 1.0 |
| zz | 6.3 | 11.6 | 25.8 | 1.2 | 0.3 | 3.4 |
| yz | 0.6 | 1.6 | 1.2 | 6.8 | 1.2 | −0.7 |
| xz | −0.1 | 1.2 | 0.3 | 1.2 | 3.1 | −0.7 |
| xy | −3.0 | 1.0 | 3.4 | −0.7 | −0.7 | 4.4 |

Its least eigenvalue is 2.3 GPa, so it resists every strain. Its inverse is the compliance S, and one over the sum of S's upper left nine entries is the static bulk modulus under even pressure, 18.3 GPa.

#### Grüneisen parameters

The force constants were calculated again in each of the twelve strained cells. A mode with eigenvector e and angular frequency ω then has γᵢ = −⟨e|∂D/∂εᵢ|e⟩/(2ω²) = −∂ln ω/∂εᵢ, where D is the dynamical matrix, and its volume parameter is the mean of γ along x, y and z. The optical modes at Γ are these. Modes within 0.005 THz share their mean. No separate long-range electric term is added to the phonons, so the splitting of longitudinal from transverse optical modes is missing at Γ and rough near it.

| Mode | THz | Mostly | γ xx | γ yy | γ zz | γ volume |
| --- | --- | --- | --- | --- | --- | --- |
| 4 | 0.25 | Sn 69% | −1.49 | 1.12 | 28.21 | 9.28 |
| 5 | 0.46 | Sn 71% | 2.04 | 6.33 | 8.31 | 5.56 |
| 6 | 0.61 | Sn 68% | −1.63 | 1.90 | 6.22 | 2.16 |
| 7 | 0.76 | Sn 73% | 1.42 | 3.70 | 1.31 | 2.15 |
| 8 | 0.79 | Sn 70% | 1.27 | 3.43 | 3.45 | 2.72 |
| 9 | 0.91 | Sn 67% | 1.22 | 5.53 | 2.23 | 3.00 |
| 10 | 0.92 | Pb 57% | 0.01 | 3.20 | −0.92 | 0.76 |
| 11 | 0.98 | Pb 78% | 1.13 | 2.47 | 0.99 | 1.53 |
| 12 | 1.01 | Sn 58% | 1.23 | 3.13 | 3.97 | 2.78 |
| 13 | 1.12 | Sn 52% | 1.74 | 2.10 | 0.56 | 1.47 |
| 14 | 1.14 | Pb 70% | 1.67 | 3.95 | 1.40 | 2.34 |
| 15 | 1.18 | Sn 53% | 1.10 | 2.67 | 1.33 | 1.70 |
| 16 | 1.20 | Pb 51% | 1.10 | 1.92 | 0.99 | 1.34 |
| 17 | 1.26 | Sn 52% | 1.44 | 1.61 | 1.90 | 1.65 |
| 18 | 1.27 | Sn 66% | 1.08 | 1.26 | 1.52 | 1.29 |
| 19 | 1.39 | Sn 63% | 1.22 | 1.77 | 0.72 | 1.24 |
| 20 | 1.43 | Sn 77% | 1.15 | 1.82 | 1.38 | 1.45 |
| 21 | 1.48 | Sn 58% | 1.40 | 1.99 | 1.12 | 1.50 |
| 22 | 1.49 | Sn 73% | 1.40 | 1.99 | 1.12 | 1.50 |
| 23 | 1.52 | Sn 69% | 0.92 | 1.09 | 0.83 | 0.95 |
| 24 | 1.59 | Sn 82% | 0.63 | 2.23 | 0.61 | 1.16 |
| 25 | 1.65 | Sn 75% | 0.72 | 0.93 | 0.68 | 0.78 |
| 26 | 1.68 | Sn 49% | 0.93 | 1.50 | 0.82 | 1.08 |
| 27 | 1.69 | Sn 71% | 0.55 | 1.71 | 0.82 | 1.03 |
| 28 | 1.76 | Sn 73% | 0.66 | 1.54 | −0.05 | 0.71 |
| 29 | 1.85 | Sn 75% | 0.83 | 1.54 | −0.23 | 0.71 |
| 30 | 1.87 | Sn 81% | 0.76 | 1.99 | 1.64 | 1.46 |
| 31 | 1.98 | Sn 83% | 0.62 | 2.01 | 0.72 | 1.12 |
| 32 | 2.00 | Sn 79% | 0.97 | 1.12 | 0.37 | 0.82 |
| 33 | 2.07 | Sn 64% | 1.03 | 0.53 | 0.58 | 0.71 |
| 34 | 2.20 | Sn 95% | 1.78 | 2.68 | 0.07 | 1.51 |
| 35 | 2.20 | Sn 84% | 1.02 | 1.93 | 0.83 | 1.26 |
| 36 | 2.23 | Sn 94% | 1.59 | 2.61 | 0.19 | 1.47 |
| 37 | 2.30 | Sn 96% | 1.89 | 2.36 | 0.12 | 1.45 |
| 38 | 2.34 | Sn 94% | 1.69 | 2.32 | 0.39 | 1.47 |
| 39 | 2.40 | Sn 61% | 1.22 | 1.32 | 0.67 | 1.07 |
| 40 | 2.54 | Sn 78% | 0.54 | 1.03 | 0.14 | 0.57 |
| 41 | 2.58 | Sn 64% | 0.87 | 0.97 | −0.08 | 0.59 |
| 42 | 2.60 | Sn 75% | 0.73 | 1.41 | 0.26 | 0.80 |
| 43 | 2.61 | Sn 68% | 1.12 | 0.54 | 0.16 | 0.61 |
| 44 | 2.71 | Sn 83% | 1.37 | 1.86 | 0.26 | 1.17 |
| 45 | 2.74 | Sn 64% | 1.24 | 0.65 | 0.53 | 0.81 |
| 46 | 2.75 | Sn 77% | 1.18 | 1.47 | 0.52 | 1.05 |
| 47 | 2.80 | Sn 82% | 1.13 | 1.63 | 0.62 | 1.13 |
| 48 | 2.81 | Sn 65% | 1.51 | 0.61 | −0.22 | 0.64 |
| 49 | 2.85 | Sn 72% | 1.24 | 1.17 | 0.81 | 1.07 |
| 50 | 2.87 | Sn 92% | 0.42 | 1.32 | 0.58 | 0.77 |
| 51 | 3.00 | Sn 90% | 1.40 | 2.19 | 0.65 | 1.41 |
| 52 | 3.04 | Sn 58% | 0.87 | −0.02 | 0.22 | 0.36 |
| 53 | 3.12 | Sn 88% | 1.78 | 1.49 | 0.17 | 1.15 |
| 54 | 3.15 | Sn 86% | 2.11 | 2.48 | 0.77 | 1.79 |
| 55 | 3.18 | Sn 92% | 2.23 | 2.66 | −0.25 | 1.55 |
| 56 | 3.25 | Sn 66% | 0.65 | −0.04 | 0.14 | 0.25 |
| 57 | 3.29 | Sn 84% | 1.26 | 1.60 | 0.52 | 1.13 |
| 58 | 3.33 | Sn 82% | 1.01 | 1.10 | 0.27 | 0.80 |
| 59 | 3.33 | Sn 79% | 1.01 | 1.10 | 0.27 | 0.80 |
| 60 | 3.36 | Sn 83% | 0.80 | 1.18 | 0.74 | 0.91 |
| 61 | 3.42 | Sn 94% | 1.74 | 2.21 | 0.40 | 1.45 |
| 62 | 3.45 | Sn 94% | 1.94 | 2.13 | 0.32 | 1.46 |
| 63 | 3.49 | Sn 83% | 0.86 | 0.99 | 0.63 | 0.83 |
| 64 | 3.51 | Sn 50% | 0.33 | 0.17 | 0.20 | 0.23 |
| 65 | 3.57 | Sn 79% | 0.62 | 0.75 | 0.53 | 0.63 |
| 66 | 3.62 | Sn 62% | 0.92 | 0.10 | 0.19 | 0.41 |
| 67 | 3.78 | Sn 57% | 0.65 | −0.08 | −0.14 | 0.14 |
| 68 | 3.89 | Sn 83% | 0.55 | 0.90 | 0.34 | 0.60 |
| 69 | 3.93 | Sn 61% | 0.58 | 0.63 | 0.37 | 0.53 |
| 70 | 3.97 | Sn 86% | 0.29 | 0.51 | 0.32 | 0.37 |
| 71 | 4.00 | Sn 97% | 0.51 | 0.75 | 0.36 | 0.54 |
| 72 | 4.10 | Sn 96% | 0.41 | 0.98 | 0.73 | 0.71 |
| 73 | 4.15 | O 58% | 0.74 | 0.66 | −0.42 | 0.33 |
| 74 | 4.27 | O 54% | 0.61 | 0.59 | 0.13 | 0.44 |
| 75 | 4.42 | O 55% | 0.76 | −0.76 | −0.08 | −0.02 |
| 76 | 4.58 | O 53% | 0.41 | −0.08 | −0.46 | −0.04 |
| 77 | 4.76 | O 60% | 0.53 | −0.06 | 0.28 | 0.25 |
| 78 | 4.83 | O 76% | 1.61 | 1.05 | −0.48 | 0.72 |
| 79 | 4.99 | O 65% | 0.18 | 1.09 | −0.40 | 0.29 |
| 80 | 5.29 | Sn 58% | 0.41 | 0.05 | −0.03 | 0.14 |
| 81 | 5.57 | O 72% | 0.86 | 0.93 | −0.04 | 0.58 |
| 82 | 5.81 | Sn 49% | 0.45 | 0.62 | −0.32 | 0.25 |
| 83 | 6.12 | Sn 61% | 0.23 | 0.22 | −0.14 | 0.10 |
| 84 | 6.19 | Sn 51% | 0.31 | 0.01 | −0.09 | 0.08 |
| 85 | 6.31 | Sn 52% | 0.34 | −0.24 | −0.16 | −0.02 |
| 86 | 6.52 | O 84% | 0.74 | 0.29 | 0.32 | 0.45 |
| 87 | 6.70 | O 67% | 0.04 | 0.27 | 0.01 | 0.11 |
| 88 | 6.94 | O 72% | 0.40 | −0.03 | −0.43 | −0.02 |
| 89 | 7.08 | O 65% | 0.13 | 0.54 | −0.36 | 0.10 |
| 90 | 7.26 | O 77% | 0.32 | 0.44 | −0.31 | 0.15 |
| 91 | 7.41 | O 83% | 0.62 | 0.41 | −0.19 | 0.28 |
| 92 | 7.83 | O 74% | −0.10 | 0.26 | −0.11 | 0.02 |
| 93 | 8.11 | O 83% | 0.21 | −0.04 | −0.14 | 0.01 |
| 94 | 8.27 | O 84% | 0.14 | 0.12 | 0.17 | 0.14 |
| 95 | 8.48 | O 78% | −0.15 | −0.32 | 0.15 | −0.11 |
| 96 | 8.75 | O 87% | 0.23 | 0.23 | 0.07 | 0.18 |
| 97 | 8.89 | O 87% | −0.20 | −0.50 | 0.32 | −0.13 |
| 98 | 9.05 | O 85% | 0.28 | −0.91 | −0.57 | −0.40 |
| 99 | 9.09 | O 95% | 0.07 | 0.65 | 0.13 | 0.28 |
| 100 | 9.60 | O 78% | −0.25 | 0.01 | −0.44 | −0.23 |
| 101 | 11.09 | O 92% | 0.55 | 0.43 | 0.02 | 0.33 |
| 102 | 11.40 | O 96% | −0.07 | 0.36 | −0.01 | 0.09 |
| 103 | 12.87 | O 92% | −0.04 | 0.42 | −0.23 | 0.05 |
| 104 | 14.33 | O 92% | 0.42 | −0.36 | −0.09 | −0.01 |
| 105 | 16.16 | O 93% | −0.01 | −0.47 | −0.07 | −0.18 |
| 106 | 16.36 | O 94% | 0.35 | 0.15 | −0.08 | 0.14 |
| 107 | 18.22 | O 96% | −0.03 | −0.14 | −0.07 | −0.08 |
| 108 | 18.65 | O 95% | 0.40 | 0.11 | −0.21 | 0.10 |
| 109 | 19.94 | O 94% | −0.02 | −0.01 | 0.00 | −0.01 |
| 110 | 20.32 | O 94% | −0.01 | 0.04 | 0.01 | 0.01 |
| 111 | 20.62 | O 96% | −0.02 | 0.05 | 0.13 | 0.05 |
| 112 | 20.77 | O 92% | 0.00 | 0.11 | −0.01 | 0.03 |
| 113 | 21.83 | O 93% | 0.02 | 0.07 | −0.05 | 0.01 |
| 114 | 22.45 | O 92% | 0.08 | −0.03 | −0.03 | 0.01 |
| 115 | 22.78 | O 86% | −0.04 | 0.17 | −0.01 | 0.04 |
| 116 | 23.04 | O 92% | −0.03 | 0.06 | 0.03 | 0.02 |
| 117 | 24.37 | C 79% | −0.08 | 0.01 | −0.09 | −0.05 |
| 118 | 24.77 | C 73% | −0.03 | 0.02 | −0.09 | −0.03 |
| 119 | 24.84 | C 79% | −0.04 | 0.00 | −0.04 | −0.03 |
| 120 | 25.56 | C 79% | −0.02 | −0.11 | −0.07 | −0.07 |
| 121 | 31.27 | O 88% | 0.31 | 0.21 | 0.11 | 0.21 |
| 122 | 32.29 | O 96% | −0.02 | 0.11 | 0.01 | 0.03 |
| 123 | 32.58 | O 100% | 0.04 | 0.03 | −0.02 | 0.01 |
| 124 | 32.66 | O 99% | 0.10 | −0.03 | 0.04 | 0.04 |
| 125 | 39.61 | C 61% | 0.20 | 0.05 | 0.09 | 0.11 |
| 126 | 40.83 | C 70% | −0.01 | 0.14 | −0.05 | 0.03 |
| 127 | 41.36 | C 73% | 0.08 | −0.01 | 0.02 | 0.03 |
| 128 | 42.76 | C 75% | 0.06 | 0.16 | −0.02 | 0.07 |
| 129 | 43.48 | C 72% | −0.03 | 0.04 | −0.05 | −0.02 |
| 130 | 44.51 | C 74% | 0.02 | 0.00 | −0.08 | −0.02 |
| 131 | 46.02 | C 75% | −0.06 | −0.05 | 0.02 | −0.03 |
| 132 | 47.49 | C 74% | −0.16 | 0.01 | −0.14 | −0.10 |

Over the whole mesh, with the branches numbered by frequency at each wave vector:

| Branch | Range (THz) | Mean γ | Its standard deviation | Heat capacity at 300 K (k) | Mostly |
| --- | --- | --- | --- | --- | --- |
| 1 | 0.07i to 0.55 | 5.92 | 2.87 | 0.962 | Sn 67% |
| 2 | 0.13 to 0.61 | 3.64 | 1.65 | 1.000 | Sn 66% |
| 3 | 0.23 to 0.70 | 3.16 | 1.40 | 0.999 | Sn 64% |
| 4 | 0.32 to 0.77 | 2.58 | 0.92 | 0.999 | Sn 64% |
| 5 | 0.48 to 0.83 | 2.41 | 0.81 | 0.999 | Sn 63% |
| 6 | 0.60 to 0.87 | 2.23 | 0.64 | 0.999 | Sn 61% |
| 7 | 0.73 to 0.92 | 2.10 | 0.40 | 0.999 | Sn 60% |
| 8 | 0.76 to 0.96 | 1.94 | 0.45 | 0.998 | Sn 57% |
| 9 | 0.80 to 1.01 | 1.89 | 0.31 | 0.998 | Sn 51% |
| 10 | 0.91 to 1.05 | 1.86 | 0.34 | 0.998 | Sn 49% |
| 11 | 0.95 to 1.07 | 1.75 | 0.31 | 0.998 | Pb 50% |
| 12 | 0.98 to 1.09 | 1.87 | 0.30 | 0.998 | Sn 50% |
| 13 | 1.02 to 1.14 | 1.69 | 0.30 | 0.997 | Sn 52% |
| 14 | 1.06 to 1.17 | 1.75 | 0.26 | 0.997 | Sn 49% |
| 15 | 1.08 to 1.21 | 1.66 | 0.20 | 0.997 | Sn 52% |
| 16 | 1.14 to 1.24 | 1.64 | 0.24 | 0.997 | Sn 56% |
| 17 | 1.20 to 1.28 | 1.56 | 0.26 | 0.997 | Sn 58% |
| 18 | 1.24 to 1.34 | 1.50 | 0.27 | 0.996 | Sn 66% |
| 19 | 1.28 to 1.39 | 1.38 | 0.24 | 0.996 | Sn 66% |
| 20 | 1.33 to 1.44 | 1.26 | 0.23 | 0.996 | Sn 72% |
| 21 | 1.37 to 1.47 | 1.12 | 0.27 | 0.996 | Sn 76% |
| 22 | 1.42 to 1.51 | 1.05 | 0.24 | 0.995 | Sn 77% |
| 23 | 1.47 to 1.56 | 1.02 | 0.22 | 0.995 | Sn 76% |
| 24 | 1.50 to 1.64 | 1.01 | 0.26 | 0.995 | Sn 74% |
| 25 | 1.55 to 1.69 | 1.00 | 0.17 | 0.994 | Sn 64% |
| 26 | 1.64 to 1.74 | 1.03 | 0.19 | 0.994 | Sn 64% |
| 27 | 1.67 to 1.78 | 1.04 | 0.12 | 0.994 | Sn 68% |
| 28 | 1.71 to 1.86 | 1.16 | 0.17 | 0.993 | Sn 68% |
| 29 | 1.80 to 1.87 | 1.01 | 0.17 | 0.993 | Sn 71% |
| 30 | 1.85 to 1.98 | 1.10 | 0.19 | 0.992 | Sn 74% |
| 31 | 1.92 to 2.04 | 1.04 | 0.18 | 0.992 | Sn 80% |
| 32 | 1.99 to 2.09 | 0.94 | 0.13 | 0.991 | Sn 80% |
| 33 | 2.07 to 2.18 | 0.78 | 0.16 | 0.991 | Sn 71% |
| 34 | 2.13 to 2.22 | 1.00 | 0.26 | 0.990 | Sn 78% |
| 35 | 2.17 to 2.35 | 0.97 | 0.23 | 0.989 | Sn 79% |
| 36 | 2.22 to 2.41 | 1.09 | 0.21 | 0.989 | Sn 90% |
| 37 | 2.29 to 2.44 | 1.02 | 0.23 | 0.988 | Sn 85% |
| 38 | 2.34 to 2.49 | 0.96 | 0.31 | 0.988 | Sn 79% |
| 39 | 2.38 to 2.51 | 1.11 | 0.18 | 0.987 | Sn 83% |
| 40 | 2.44 to 2.53 | 0.97 | 0.24 | 0.987 | Sn 78% |
| 41 | 2.49 to 2.57 | 0.82 | 0.22 | 0.986 | Sn 74% |
| 42 | 2.53 to 2.62 | 1.01 | 0.20 | 0.986 | Sn 83% |
| 43 | 2.58 to 2.65 | 0.78 | 0.27 | 0.986 | Sn 79% |
| 44 | 2.59 to 2.71 | 1.05 | 0.27 | 0.985 | Sn 85% |
| 45 | 2.64 to 2.75 | 1.15 | 0.16 | 0.985 | Sn 84% |
| 46 | 2.70 to 2.79 | 1.02 | 0.24 | 0.984 | Sn 79% |
| 47 | 2.74 to 2.81 | 0.92 | 0.25 | 0.984 | Sn 78% |
| 48 | 2.76 to 2.85 | 0.88 | 0.23 | 0.983 | Sn 80% |
| 49 | 2.81 to 2.92 | 0.94 | 0.21 | 0.983 | Sn 79% |
| 50 | 2.85 to 2.96 | 1.01 | 0.16 | 0.982 | Sn 82% |
| 51 | 2.88 to 3.04 | 1.02 | 0.29 | 0.982 | Sn 81% |
| 52 | 2.91 to 3.10 | 1.09 | 0.32 | 0.981 | Sn 81% |
| 53 | 2.94 to 3.15 | 1.25 | 0.24 | 0.980 | Sn 84% |
| 54 | 2.97 to 3.20 | 1.20 | 0.26 | 0.980 | Sn 79% |
| 55 | 3.06 to 3.22 | 1.29 | 0.27 | 0.979 | Sn 86% |
| 56 | 3.11 to 3.25 | 1.08 | 0.46 | 0.979 | Sn 83% |
| 57 | 3.16 to 3.28 | 0.96 | 0.45 | 0.978 | Sn 80% |
| 58 | 3.21 to 3.34 | 1.12 | 0.41 | 0.977 | Sn 81% |
| 59 | 3.29 to 3.36 | 1.08 | 0.41 | 0.977 | Sn 84% |
| 60 | 3.33 to 3.40 | 0.77 | 0.36 | 0.976 | Sn 73% |
| 61 | 3.37 to 3.47 | 0.85 | 0.27 | 0.975 | Sn 78% |
| 62 | 3.44 to 3.55 | 0.72 | 0.29 | 0.975 | Sn 71% |
| 63 | 3.48 to 3.57 | 0.84 | 0.25 | 0.974 | Sn 76% |
| 64 | 3.50 to 3.63 | 1.11 | 0.20 | 0.973 | Sn 83% |
| 65 | 3.58 to 3.69 | 0.72 | 0.15 | 0.972 | Sn 73% |
| 66 | 3.63 to 3.78 | 0.41 | 0.16 | 0.971 | Sn 59% |
| 67 | 3.76 to 3.87 | 0.29 | 0.08 | 0.970 | Sn 65% |
| 68 | 3.83 to 3.94 | 0.53 | 0.08 | 0.969 | Sn 87% |
| 69 | 3.89 to 3.95 | 0.43 | 0.10 | 0.968 | Sn 87% |
| 70 | 3.94 to 4.01 | 0.34 | 0.10 | 0.967 | Sn 67% |
| 71 | 4.00 to 4.06 | 0.45 | 0.08 | 0.966 | Sn 80% |
| 72 | 4.05 to 4.11 | 0.48 | 0.18 | 0.965 | Sn 65% |
| 73 | 4.11 to 4.15 | 0.49 | 0.18 | 0.965 | Sn 64% |
| 74 | 4.20 to 4.31 | 0.28 | 0.07 | 0.962 | O 61% |
| 75 | 4.37 to 4.52 | 0.14 | 0.14 | 0.959 | O 61% |
| 76 | 4.50 to 4.63 | 0.14 | 0.13 | 0.957 | O 54% |
| 77 | 4.62 to 4.76 | 0.24 | 0.11 | 0.954 | O 55% |
| 78 | 4.70 to 4.88 | 0.29 | 0.17 | 0.953 | O 64% |
| 79 | 4.98 to 5.18 | 0.17 | 0.11 | 0.947 | O 66% |
| 80 | 5.29 to 5.57 | 0.20 | 0.05 | 0.940 | O 49% |
| 81 | 5.57 to 5.75 | 0.41 | 0.08 | 0.934 | O 60% |
| 82 | 5.79 to 5.93 | 0.26 | 0.03 | 0.930 | O 52% |
| 83 | 6.02 to 6.12 | 0.14 | 0.04 | 0.925 | O 54% |
| 84 | 6.09 to 6.20 | 0.12 | 0.05 | 0.923 | Sn 52% |
| 85 | 6.19 to 6.32 | 0.11 | 0.06 | 0.920 | O 52% |
| 86 | 6.39 to 6.52 | 0.25 | 0.09 | 0.916 | O 69% |
| 87 | 6.62 to 6.77 | 0.07 | 0.04 | 0.909 | O 65% |
| 88 | 6.80 to 6.96 | 0.10 | 0.06 | 0.905 | O 72% |
| 89 | 6.95 to 7.14 | 0.18 | 0.07 | 0.900 | O 65% |
| 90 | 7.26 to 7.32 | 0.15 | 0.03 | 0.894 | O 81% |
| 91 | 7.39 to 7.47 | 0.17 | 0.06 | 0.890 | O 80% |
| 92 | 7.79 to 7.99 | 0.00 | 0.03 | 0.877 | O 76% |
| 93 | 7.97 to 8.14 | 0.08 | 0.05 | 0.873 | O 82% |
| 94 | 8.28 to 8.37 | 0.04 | 0.06 | 0.864 | O 83% |
| 95 | 8.37 to 8.49 | 0.00 | 0.06 | 0.861 | O 79% |
| 96 | 8.62 to 8.75 | 0.23 | 0.03 | 0.853 | O 89% |
| 97 | 8.82 to 8.90 | −0.13 | 0.03 | 0.848 | O 84% |
| 98 | 8.92 to 9.08 | −0.42 | 0.05 | 0.845 | O 85% |
| 99 | 9.08 to 9.26 | 0.26 | 0.03 | 0.838 | O 95% |
| 100 | 9.55 to 9.77 | −0.17 | 0.04 | 0.825 | O 79% |
| 101 | 11.02 to 11.22 | 0.33 | 0.01 | 0.774 | O 92% |
| 102 | 11.40 to 11.43 | 0.10 | 0.01 | 0.763 | O 96% |
| 103 | 12.69 to 13.20 | 0.04 | 0.02 | 0.709 | O 92% |
| 104 | 14.33 to 14.52 | −0.02 | 0.00 | 0.653 | O 92% |
| 105 | 16.17 to 16.60 | −0.03 | 0.12 | 0.581 | O 93% |
| 106 | 16.36 to 16.95 | −0.03 | 0.12 | 0.572 | O 93% |
| 107 | 18.22 to 18.69 | −0.06 | 0.01 | 0.508 | O 95% |
| 108 | 18.65 to 18.89 | 0.10 | 0.00 | 0.496 | O 95% |
| 109 | 19.94 to 19.96 | −0.01 | 0.00 | 0.455 | O 94% |
| 110 | 20.30 to 20.32 | 0.01 | 0.00 | 0.443 | O 94% |
| 111 | 20.62 to 20.63 | 0.06 | 0.00 | 0.433 | O 96% |
| 112 | 20.77 to 20.80 | 0.03 | 0.00 | 0.428 | O 92% |
| 113 | 21.83 to 21.84 | 0.01 | 0.00 | 0.395 | O 93% |
| 114 | 22.45 to 22.47 | 0.00 | 0.00 | 0.376 | O 92% |
| 115 | 22.78 to 22.79 | 0.04 | 0.00 | 0.366 | O 86% |
| 116 | 23.04 to 23.06 | 0.02 | 0.00 | 0.358 | O 92% |
| 117 | 24.37 to 24.42 | −0.06 | 0.00 | 0.320 | C 79% |
| 118 | 24.77 to 24.80 | −0.03 | 0.00 | 0.310 | C 73% |
| 119 | 24.84 to 24.85 | −0.03 | 0.00 | 0.308 | C 79% |
| 120 | 25.56 to 25.57 | −0.07 | 0.00 | 0.290 | C 78% |
| 121 | 31.27 to 31.31 | 0.21 | 0.00 | 0.170 | O 89% |
| 122 | 32.28 to 32.30 | 0.03 | 0.00 | 0.154 | O 96% |
| 123 | 32.58 to 32.59 | 0.01 | 0.00 | 0.150 | O 100% |
| 124 | 32.66 to 32.67 | 0.04 | 0.00 | 0.148 | O 99% |
| 125 | 39.62 to 39.77 | 0.11 | 0.00 | 0.071 | C 61% |
| 126 | 40.83 to 40.95 | 0.02 | 0.00 | 0.062 | C 70% |
| 127 | 41.36 to 41.47 | 0.03 | 0.00 | 0.058 | C 73% |
| 128 | 42.75 to 42.87 | 0.07 | 0.00 | 0.050 | C 75% |
| 129 | 43.49 to 43.61 | −0.02 | 0.00 | 0.046 | C 72% |
| 130 | 44.35 to 44.61 | −0.02 | 0.00 | 0.041 | C 75% |
| 131 | 45.99 to 46.15 | −0.03 | 0.00 | 0.034 | C 75% |
| 132 | 47.42 to 47.59 | −0.10 | 0.00 | 0.029 | C 74% |

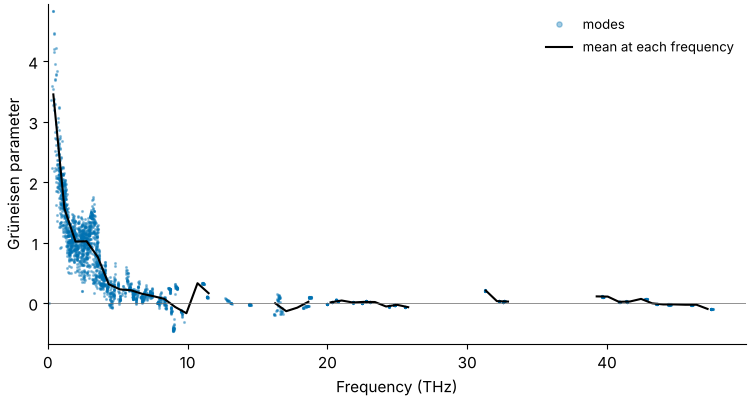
The volume Grüneisen parameters of 2,500 modes of S105 picked at random from the mesh, of which 23 lie outside the plot. A positive one softens as the crystal swells. Modes with a negative one hold 7.3% of the heat capacity at 300 K.

#### Expansion to first order

Warming at a fixed cell builds up a thermal pressure, positive in compression, whose slope with temperature is Σ c·γᵢ/V over the modes, where c is a mode's heat capacity. Letting the cell yield turns that into α = S·Σ c·γ/V. At 300 K, Cv = 2.4307 k per atom and V = 21.210 Å³ per atom, so Cv/V = 1.5822 MPa/K.

| Direction | γ, weighted by heat capacity | Thermal pressure's slope (MPa/K) | α (10⁻⁶/K) |
| --- | --- | --- | --- |
| xx | 0.921 | 1.457 | 25.59 |
| yy | 1.208 | 1.911 | 22.23 |
| zz | 0.537 | 0.850 | 1.91 |
| yz | −0.113 | −0.178 | −36.36 |
| xz | 0.095 | 0.150 | 81.04 |
| xy | 0.278 | 0.440 | 117.40 |

The first three add up to a volume coefficient of 49.7×10⁻⁶/K, and the shears are engineering strains. The tensor's principal values are −62.2, 25.5, 86.4×10⁻⁶/K. Zero-point motion alone swells the static cell by 0.11% in volume. The heat capacity at constant pressure adds T·V·α·C·α, which is 0.0699 k per atom at 300 K.

| T (K) | γ = αBV/Cv | α along a (10⁻⁶/K) | along b | along c | α volume | Volume over the static one (%) | Cp (J/(K mol of atoms)) |
| --- | --- | --- | --- | --- | --- | --- | --- |
| 30 | 1.393 | 1.73 | 18.22 | 17.77 | 35.43 | 0.174 | 5.960 |
| 40 | 1.162 | 6.55 | 20.30 | 18.29 | 40.02 | 0.211 | 8.076 |
| 50 | 1.028 | 10.50 | 21.54 | 18.31 | 42.97 | 0.253 | 9.815 |
| 75 | 0.853 | 16.97 | 22.91 | 17.77 | 46.69 | 0.366 | 12.898 |
| 100 | 0.765 | 20.50 | 23.38 | 17.18 | 48.17 | 0.485 | 14.870 |
| 125 | 0.713 | 22.55 | 23.57 | 16.73 | 48.85 | 0.606 | 16.235 |
| 150 | 0.677 | 23.82 | 23.67 | 16.39 | 49.21 | 0.729 | 17.256 |
| 200 | 0.630 | 25.27 | 23.75 | 15.95 | 49.54 | 0.976 | 18.759 |
| 250 | 0.598 | 26.04 | 23.78 | 15.68 | 49.67 | 1.224 | 19.883 |
| 300 | 0.575 | 26.51 | 23.79 | 15.50 | 49.72 | 1.472 | 20.791 |
| 350 | 0.557 | 26.82 | 23.79 | 15.38 | 49.74 | 1.721 | 21.550 |
| 400 | 0.543 | 27.04 | 23.80 | 15.28 | 49.74 | 1.970 | 22.197 |

Under 30 K the mesh is too coarse for the few modes that count. By 450 K the strain from warming has passed 1.7% in the mean or 3% in one direction, and a theory of first order gives no value.

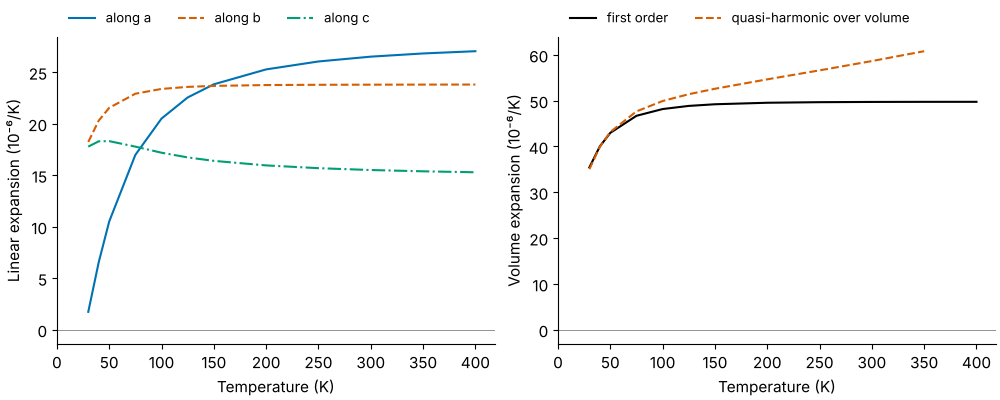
The coefficients of thermal expansion of S105, along the conventional cell's axes to first order (left) and of its volume (right). The first-order curves end before the strain from warming passes 1.7% in the mean or 3% in one direction. The quasi-harmonic curve ends where its least free energy leaves the volumes in the fit, or at 1,000 K.

#### The quasi-harmonic approximation over volume

At each of these volumes the cell's shape and the atoms were relaxed in the static potential, and the phonons were calculated again. Energies are in meV per atom, the static one being measured from the static minimum.

| Change (%) | Volume (Å³/atom) | Static energy | Static pressure (GPa) | Lowest mode (THz) | Mean (THz) | Phonons' free energy at 0 K | 300 K | 600 K | 900 K | In the fit |
| --- | --- | --- | --- | --- | --- | --- | --- | --- | --- | --- |
| −3.5 | 20.468 | 1.66 | 0.768 | 0.12 | 9.229 | 57.26 | −6.30 | −141.73 | −313.89 | yes |
| −2.0 | 20.786 | 0.51 | 0.401 | 0.12 | 9.218 | 57.18 | −6.84 | −142.81 | −315.50 | yes |
| −1.0 | 20.998 | 0.12 | 0.189 | 0.10 | 9.212 | 57.15 | −7.26 | −143.65 | −316.76 | yes |
| 0.0 | 21.210 | 0.00 | 0.000 | 0.11 | 9.210 | 57.14 | −7.51 | −144.16 | −317.53 | yes |
| 1.0 | 21.423 | 0.12 | −0.177 | 0.11 | 9.207 | 57.12 | −7.77 | −144.69 | −318.32 | yes |
| 2.0 | 21.635 | 0.46 | −0.336 | 0.09 | 9.199 | 57.06 | −8.31 | −145.75 | −319.91 | yes |
| 3.5 | 21.953 | 1.33 | −0.540 | 0.13i | 9.193 | 57.03 | −8.75 | −146.64 | −321.24 | no |
| 5.0 | 22.271 | 2.59 | −0.717 | 0.29i | 9.186 | 56.99 | −9.22 | −147.59 | −322.66 | no |
| 7.0 | 22.695 | 4.75 | −0.913 | 0.43i | 9.181 | 56.96 | −9.49 | −148.09 | −323.39 | no |
| 9.5 | 23.225 | 8.11 | −1.101 | 0.50i | 9.170 | 56.89 | −10.17 | −149.41 | −325.32 | no |

Modes that are imaginary or under 0.1 THz are left out of the sums, and take their entropy with them. So the fit uses the longest run of volumes round the static one in which a real lowest mode keeps a third of its frequency, the share that is left out changes by under 0.05%, the cell relaxed, and the results lie on smooth curves.

The static energy is fitted by a third-order Birch–Murnaghan curve, which gives the calculated pressures within 0.01 GPa, and the phonons' free energy by a parabola, which misses it at 300 K by at most 0.114 meV per atom. Their sum F is least at the equilibrium volume. There B = V·∂²F/∂V², α = (∂s/∂V)/B with s the entropy, and Cp = Cv + T·V·B·α².

| T (K) | Volume (Å³/atom) | B (GPa) | α volume (10⁻⁶/K) | The same to first order | Cp (J/(K mol of atoms)) |
| --- | --- | --- | --- | --- | --- |
| 0 | 21.2330 | 18.4 | 0.0 | 0.0 | 0.000 |
| 50 | 21.2619 | 18.1 | 43.2 | 43.0 | 9.808 |
| 75 | 21.2864 | 17.8 | 47.7 | 46.7 | 12.854 |
| 100 | 21.3123 | 17.6 | 49.9 | 48.2 | 14.785 |
| 125 | 21.3395 | 17.3 | 51.4 | 48.9 | 16.110 |
| 150 | 21.3672 | 17.1 | 52.6 | 49.2 | 17.093 |
| 200 | 21.4246 | 16.6 | 54.7 | 49.5 | 18.523 |
| 250 | 21.4841 | 16.1 | 56.6 | 49.7 | 19.580 |
| 300 | 21.5462 | 15.6 | 58.6 | 49.7 | 20.424 |
| 350 | 21.6107 | 15.0 | 60.8 | 49.7 | 21.124 |

By 400 K the least free energy has left the volumes in the fit, and no value is given.

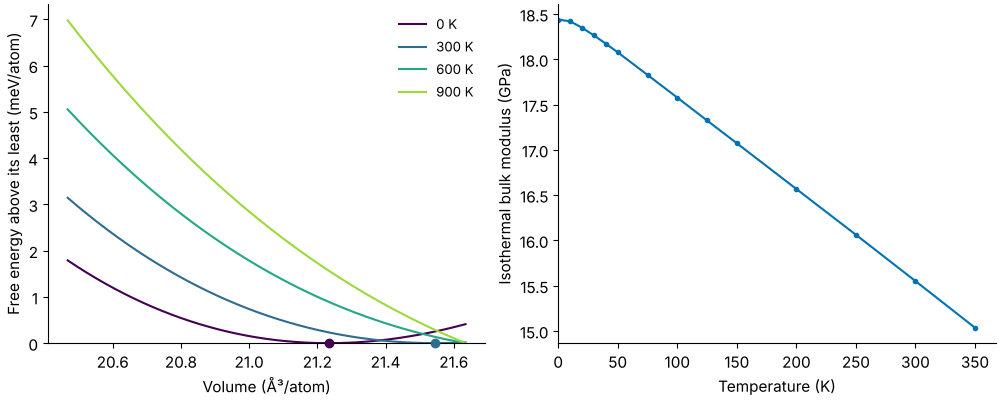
The fitted quasi-harmonic free energy of S105 against volume, each curve measured from its own lowest value, with a dot on each minimum that lies inside the range (left). The bulk modulus is the curvature at the minimum (right).

#### Error bars

The first-order calculation was repeated with a supercell of 836 atoms, a mesh of 6×6×4 and strains of ±1.0%. Its lowest mode is 0.11i THz. At 300 K the two runs give the following.

| Run | α along a (10⁻⁶/K) | along b | along c | α volume | γ = αBV/Cv | Static B (GPa) | Cp (J/(K mol of atoms)) | Entropy (J/(K mol of atoms)) |
| --- | --- | --- | --- | --- | --- | --- | --- | --- |
| Main | 26.51 | 23.79 | 15.50 | 49.72 | 0.57 | 18.30 | 20.79 | 35.73 |
| Repeated | 22.01 | 22.88 | 18.64 | 52.35 | 0.60 | 18.18 | 20.63 | 35.73 |

The fit over volume was repeated without an outer volume.

| Fit | B (GPa) | α volume (10⁻⁶/K) |
| --- | --- | --- |
| All volumes | 15.55 | 58.64 |
| Without the smallest | 13.15 | 78.15 |

| Value | Source | Arithmetic | Change |
| --- | --- | --- | --- |
| Volume expansion, first order (10⁻⁶/K) | supercell, mesh and strain | 52.35 − 49.72 | 2.63 |
| Volume expansion, first order (10⁻⁶/K) | the two theories | 58.64 − 49.72 | 8.92 |
| Volume expansion, quasi-harmonic over volume (10⁻⁶/K) | the two theories | 49.72 − 58.64 | −8.92 |
| Volume expansion, quasi-harmonic over volume (10⁻⁶/K) | the fit's range | 78.15 − 58.64 | 19.51 |
| Grüneisen parameter, αBV/Cv | supercell, mesh and strain | 0.60 − 0.57 | 0.03 |
| Grüneisen parameter, αBV/Cv | the two theories | 8.92 × 0.0116, which is BV/Cv in 10⁶ K | 0.10 |
| Cp (J/(K mol of atoms)) | supercell, mesh and strain | 20.63 − 20.79 | −0.16 |
| Cp (J/(K mol of atoms)) | the expansion's bar | 2 × 9.30/174.10 × 0.58, which is Cp − Cv; 174.10 is the sum of the principal expansions without their signs | 0.06 |
| Vibrational entropy (J/(K mol of atoms)) | supercell, mesh and strain | 35.73 − 35.73 | 0.00 |
| Static bulk modulus (GPa) | supercell, mesh and strain | 18.18 − 18.30 | −0.12 |
| Bulk modulus, quasi-harmonic over volume (GPa) | the fit's range | 13.15 − 15.55 | −2.40 |

A value's bar is the root of the sum of the squares of its changes, and at least one in the last place that is printed.

### The polymorph's values

| At 300 K | Value | Error bar | The bar covers |
| --- | --- | --- | --- |
| Volume expansion, first order (10⁻⁶/K) | 49.7 | ±9.3 | supercell, mesh and strain; the two theories |
| Volume expansion, quasi-harmonic over volume (10⁻⁶/K) | 58.6 | ±21.5 | the two theories; the fit's range |
| Grüneisen parameter, αBV/Cv | 0.57 | ±0.10 | supercell, mesh and strain; the two theories |
| Cp (J/(K mol of atoms)) | 20.79 | ±0.17 | supercell, mesh and strain; the expansion's bar |
| Vibrational entropy (J/(K mol of atoms)) | 35.73 | ±0.01 | supercell, mesh and strain |
| Static bulk modulus (GPa) | 18.3 | ±0.1 | supercell, mesh and strain |
| Bulk modulus, quasi-harmonic over volume (GPa) | 15.6 | ±2.4 | the fit's range |
| Cp (J/(g K)) | 0.261 | ±0.002 | supercell, mesh and strain; the expansion's bar |
| Debye temperature of the hot limit, from the mean square frequency (K) | 918 | not calculated | nothing |

The linear expansion of S105 at 300 K, to first order and in 10⁻⁶/K, is:

| Run | Along a | Along b | Along c | Least principal value | Middle | Greatest |
| --- | --- | --- | --- | --- | --- | --- |
| Main | 26.5 | 23.8 | 15.5 | −62.2 | 25.5 | 86.4 |
| Repeated with other settings | 22.0 | 22.9 | 18.6 | −37.9 | 34.9 | 55.3 |

As a test, six supercells were drawn from the harmonic phonons' own distribution of displacements, with zero-point motion. This is the rms force that the harmonic constants miss in them, as a share of the whole, at the first of 100, 300 and 600 K where it passes 40%. The test's supercell is smaller than the phonons', and has harmonic constants of its own. A large share need not shift an element's mean frequency much.

| T (K) | All atoms of S105 | C | O | Sn | Pb |
| --- | --- | --- | --- | --- | --- |
| 300 | 33% | 24% | 38% | 37% | 44% |
| 600 | 53% | 36% | 61% | 52% | 60% |

No bar covers anharmonicity beyond the quasi-harmonic level or the functional's error. For these phonons DFT's structure of S105 was relaxed afresh in the learned potential, which changed it by −0.7% in volume and up to 0.31 Å in an atom's place. The phonons are those of the result, which can differ from the search's structure too. With the force constants interpolated between the supercell's own wave vectors, S105 has imaginary modes down to 0.11i THz, which are left out of any sum that meets them. At q = (−1/8, 1/16, 1/8) in the conventional cell's reciprocal axes, interpolation gives 0.11i THz, and a supercell that holds that wave vector gives 0.14 THz. So that mode is an artefact of the interpolation. In S105 53% of the rms force at 600 K isn't harmonic, so its values at that temperature and above are rough. For Pb in S105 44% of the rms force isn't harmonic at 300 K, so that element's motion is rough from there. No separate long-range electric term is added to the phonons, so the splitting of longitudinal from transverse optical modes is missing at Γ and rough near it. Values above room temperature assume that the phase survives. The electrons' heat capacity is left out.

## Inelastic neutron scattering of polymorph S105

The phonons here are calculated in the learned interatomic potential that was used for the structure search.

A neutron that creates a phonon loses that phonon's energy, so the scattering at each momentum transfer Q maps the spectrum. For one mode of angular frequency ω and eigenvector e, the strength is |Σ b·exp(−Q·U·Q/2)·(Q·e)/√m|²·(n + 1)·ħ/(2ω). Σ runs over the primitive cell's N atoms, b is the natural element's coherent scattering length in pymatgen's table, U the atom's mean square displacement, m its mass and n the mode's occupation. The dynamical matrix is taken at Q with the atoms' positions in its phases, so e already holds the phase factor through which the atoms interfere. S(Q, E) is the sum of the strengths in an energy bin, averaged over the directions of Q, and divided by N and by the bin's width. Modes under 0.1 THz are left out.

### Polymorph S105

The phonons are the learned potential's, from a supercell of 2024 atoms. In each of 40 shells of Q, 0.25 1/Å thick, 100 vectors were drawn at random. The table gives S(Q, E) in thousandths of fm² per meV and atom, averaged over ranges of Q in 1/Å. Empty rows are skipped. Below the optical modes the scattering comes from few of the vectors, and is the least sure. Warming fills the low modes, but its thermal factor also weakens every one-phonon line, so the warm spectrum can lie under the cold one at high energies.

| Energy (meV) | 20 K, Q 0 to 2 | 20 K, Q 2 to 4 | 20 K, Q 4 to 6 | 20 K, Q 6 to 8 | 20 K, Q 8 to 10 | 300 K, Q 2 to 10 |
| --- | --- | --- | --- | --- | --- | --- |
| 0.0 to 2.6 | 12.4 | 89.8 | 216.4 | 385.7 | 551.7 | 871.1 |
| 2.6 to 5.2 | 10.4 | 101.3 | 256.5 | 490.4 | 703.8 | 682.7 |
| 5.2 to 7.8 | 6.6 | 52.6 | 131.3 | 250.0 | 352.7 | 245.6 |
| 7.8 to 10.4 | 5.8 | 36.0 | 87.5 | 156.6 | 217.0 | 117.1 |
| 10.4 to 13.0 | 6.7 | 41.0 | 97.5 | 172.8 | 243.8 | 108.3 |
| 13.0 to 15.5 | 5.2 | 28.4 | 69.7 | 125.6 | 169.7 | 64.7 |
| 15.5 to 18.1 | 4.1 | 24.6 | 58.0 | 103.7 | 143.7 | 47.5 |
| 18.1 to 20.7 | 3.2 | 17.0 | 43.5 | 73.8 | 97.1 | 30.0 |
| 20.7 to 23.3 | 1.6 | 7.6 | 20.4 | 36.4 | 46.0 | 13.8 |
| 23.3 to 25.9 | 2.0 | 10.9 | 30.3 | 51.3 | 69.6 | 18.3 |
| 25.9 to 28.5 | 1.6 | 9.6 | 26.9 | 46.2 | 63.8 | 16.6 |
| 28.5 to 31.1 | 2.3 | 10.7 | 29.1 | 50.6 | 67.0 | 17.3 |
| 31.1 to 33.7 | 1.0 | 5.3 | 16.1 | 27.3 | 36.8 | 9.3 |
| 33.7 to 36.3 | 1.7 | 8.8 | 22.1 | 38.3 | 50.9 | 12.8 |
| 36.3 to 38.9 | 1.4 | 8.4 | 22.5 | 39.4 | 55.1 | 13.5 |
| 38.9 to 41.5 | 0.4 | 2.2 | 7.3 | 12.4 | 16.3 | 3.3 |
| 44.0 to 46.6 | 0.4 | 2.2 | 5.9 | 10.3 | 13.7 | 3.0 |
| 46.6 to 49.2 | 0.4 | 2.1 | 5.9 | 9.9 | 14.4 | 2.9 |
| 51.8 to 54.4 | 0.4 | 1.9 | 4.8 | 8.1 | 11.2 | 2.6 |
| 54.4 to 57.0 | 0.0 | 0.1 | 0.4 | 0.6 | 0.6 | 0.2 |
| 57.0 to 59.6 | 0.1 | 0.5 | 1.4 | 2.1 | 3.2 | 0.7 |
| 59.6 to 62.2 | 0.2 | 1.1 | 3.5 | 5.7 | 7.8 | 1.7 |
| 64.8 to 67.4 | 0.1 | 0.5 | 1.2 | 1.6 | 2.3 | 0.5 |
| 67.4 to 70.0 | 0.3 | 2.8 | 7.6 | 11.2 | 16.2 | 3.3 |
| 70.0 to 72.5 | 0.0 | 0.1 | 0.0 | 0.3 | 0.3 | 0.1 |
| 75.1 to 77.7 | 0.6 | 2.4 | 6.3 | 10.3 | 15.7 | 2.9 |
| 77.7 to 80.3 | 0.1 | 0.4 | 1.1 | 1.9 | 2.5 | 0.5 |
| 80.3 to 82.9 | 0.2 | 1.0 | 3.9 | 6.2 | 7.7 | 1.3 |
| 82.9 to 85.5 | 0.4 | 1.7 | 8.0 | 11.7 | 15.7 | 3.0 |
| 85.5 to 88.1 | 0.2 | 0.8 | 3.9 | 6.2 | 7.3 | 1.2 |
| 88.1 to 90.7 | 0.2 | 0.8 | 3.7 | 5.4 | 7.0 | 1.2 |
| 90.7 to 93.3 | 0.2 | 0.7 | 3.7 | 5.6 | 7.1 | 1.3 |
| 93.3 to 95.9 | 0.3 | 1.5 | 7.5 | 11.0 | 14.4 | 2.8 |
| 98.5 to 101.0 | 0.1 | 1.7 | 5.0 | 7.0 | 11.2 | 2.1 |
| 101.0 to 103.6 | 0.2 | 3.1 | 9.5 | 14.1 | 20.5 | 3.3 |
| 103.6 to 106.2 | 0.1 | 1.5 | 4.7 | 7.4 | 11.1 | 2.2 |
| 127.0 to 129.5 | 0.2 | 0.9 | 2.3 | 4.6 | 5.1 | 1.0 |
| 132.1 to 134.7 | 0.2 | 0.7 | 2.4 | 4.2 | 5.1 | 1.1 |
| 134.7 to 137.3 | 0.5 | 1.3 | 4.5 | 7.5 | 9.3 | 1.6 |
| 163.2 to 165.8 | 0.1 | 1.4 | 2.3 | 4.2 | 6.9 | 1.1 |
| 168.4 to 171.0 | 0.1 | 1.4 | 2.2 | 4.7 | 6.9 | 1.4 |
| 171.0 to 173.6 | 0.1 | 1.5 | 2.1 | 4.6 | 7.4 | 1.3 |
| 176.2 to 178.8 | 0.1 | 1.5 | 2.1 | 4.9 | 7.4 | 1.4 |
| 178.8 to 181.4 | 0.1 | 1.6 | 2.1 | 3.8 | 6.8 | 0.9 |
| 181.4 to 184.0 | 0.1 | 1.2 | 1.6 | 3.2 | 5.7 | 0.9 |
| 184.0 to 186.5 | 0.0 | 0.3 | 0.4 | 0.9 | 1.5 | 0.3 |
| 189.1 to 191.7 | 0.1 | 1.5 | 2.0 | 4.2 | 7.1 | 1.5 |
| 194.3 to 196.9 | 0.1 | 1.5 | 1.9 | 3.5 | 7.0 | 1.0 |

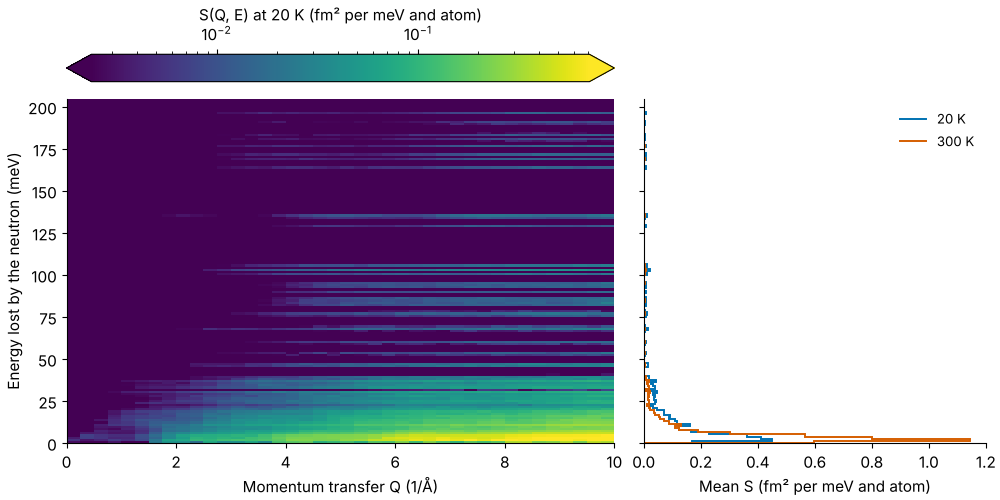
The coherent one-phonon scattering by a powder of S105 at 20 K (left, on a logarithmic scale), and its mean over Q from 2 to 10 1/Å at two temperatures (right). The speckle comes from sampling 100 vectors in each shell of Q.

These are the peaks of the mean spectrum at 20 K. A peak is a bin, 1.30 meV wide, that stands over three combined standard errors above the dip between it and any higher one. The search starts after the first bin that lies wholly above 0.1 THz, and at most the ten highest are listed. The spectrum is highest at 1.9 meV, with S = 0.4510 ±0.0124, but that bin doesn't pass this test, so the table omits it.

| Energy (meV) | THz | S (fm² per meV and atom) | Standard error of S over ten batches of directions |
| --- | --- | --- | --- |
| 11.0 | 2.66 | 0.1606 | ±0.0014 |
| 25.3 | 6.11 | 0.0421 | ±0.0007 |
| 27.9 | 6.73 | 0.0382 | ±0.0008 |
| 30.4 | 7.36 | 0.0471 | ±0.0008 |
| 33.0 | 7.99 | 0.0395 | ±0.0007 |
| 36.9 | 8.93 | 0.0427 | ±0.0005 |
| 47.3 | 11.43 | 0.0162 | ±0.0005 |
| 68.0 | 16.45 | 0.0136 | ±0.0002 |
| 100.4 | 24.28 | 0.0125 | ±0.0003 |
| 103.0 | 24.90 | 0.0236 | ±0.0004 |

### Limits

As a test, six supercells were drawn from the harmonic phonons' own distribution of displacements, with zero-point motion. This is the rms force that the harmonic constants miss in them, as a share of the whole, at the first of 100, 300 and 600 K where it passes 40%. The test's supercell is smaller than the phonons', and has harmonic constants of its own. A large share need not shift an element's mean frequency much.

| T (K) | All atoms of S105 | C | O | Sn | Pb |
| --- | --- | --- | --- | --- | --- |
| 300 | 33% | 24% | 38% | 37% | 44% |
| 600 | 53% | 36% | 61% | 52% | 60% |

The bars cover the sampling alone. Incoherent scattering, absorption, scattering by several phonons and the modes' widths are left out, as is which Q and E an instrument can reach. For these phonons DFT's structure of S105 was relaxed afresh in the learned potential, which changed it by −0.7% in volume and up to 0.31 Å in an atom's place. The phonons are those of the result, which can differ from the search's structure too. With the force constants interpolated between the supercell's own wave vectors, S105 has imaginary modes down to 0.11i THz, which are left out of any sum that meets them. At q = (−1/8, 1/16, 1/8) in the conventional cell's reciprocal axes, interpolation gives 0.11i THz, and a supercell that holds that wave vector gives 0.14 THz. So that mode is an artefact of the interpolation. In S105 53% of the rms force at 600 K isn't harmonic, so its values at that temperature and above are rough. For Pb in S105 44% of the rms force isn't harmonic at 300 K, so that element's motion is rough from there. No separate long-range electric term is added to the phonons, so the splitting of longitudinal from transverse optical modes is missing at Γ and rough near it.

## Powder patterns and thermal motion of polymorph S105

DFT here is VASP in r²SCAN+rVV10.

The phonons here are calculated in the learned interatomic potential that was used for the structure search.

A powder pattern is how a laboratory would recognise the phase. The lines' places follow from the cell by Bragg's law, λ = 2d sin θ, and their strengths from the structure factor F = Σ f·exp(−2π² g·U·g)·exp(2πi g·r), summed over the atoms. Here g is the reciprocal vector of length 1/d, r an atom's place, U its tensor of mean square displacements, and f its scattering strength. For X-rays f starts at the atomic number and falls with sin θ/λ, and for neutrons it's a fixed length, which doesn't grow with the atomic number. Both come from standard tables for neutral, natural atoms. The wavelength is set to λ = 1.5406 Å (copper Kα₁) throughout.

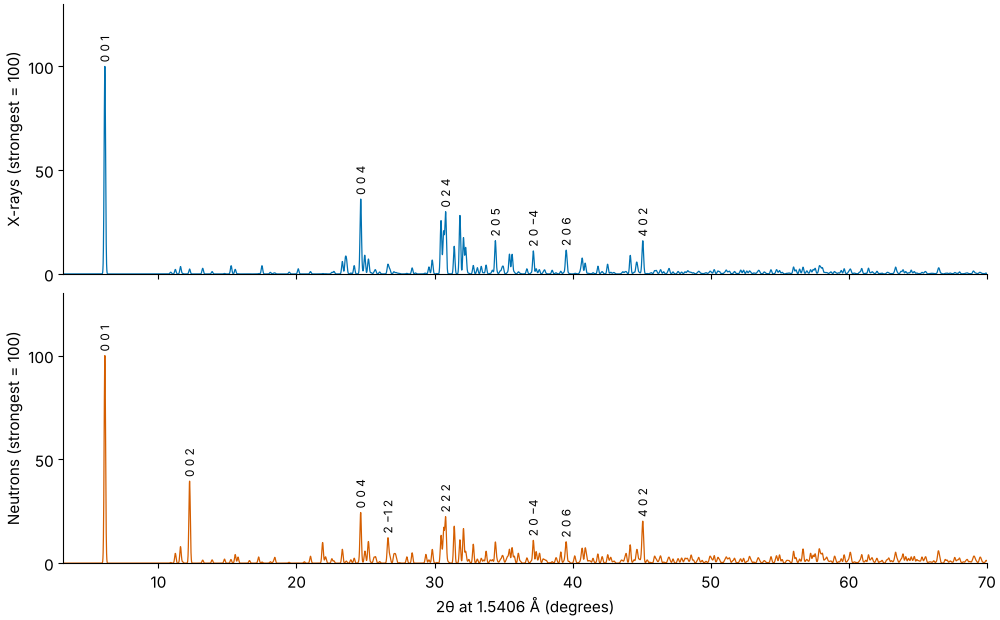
The calculated powder pattern of S105, for X-rays (top) and neutrons (bottom). Lines are given a full width of 0.12°, and some strong peaks are labelled, in the conventional cell of S105, by the reflection that adds the most at their top.

### Polymorph S105

DFT's static cell, in P1, has a = 7.993, b = 8.144 and c = 14.849 Å, with α = 81.8°, β = 79.4° and γ = 89.8°. The thermal strain comes from the learned potential's phonons in twelve strained cells. To first order it is the elastic compliance times Σ E·γ/V, where E is a mode's energy with its zero-point part, γ its Grüneisen tensor and V the volume. At 300 K that gives 0.90%, 0.72% and 0.41% along a, b and c. The cell then has a = 8.064, b = 8.202 and c = 14.913 Å, with α = 81.9°, β = 77.6° and γ = 87.6°, which is 1.4% larger in volume. The fractional coordinates are left as DFT's.

#### Thermal motion

An atom of mass m has U = Σ E·e·e*/(m·ω²), averaged over the mesh's wave vectors and summed over the branches, where E is a mode's energy with its zero-point part and e the atom's part of its eigenvector. These come from the learned potential's harmonic phonons, on a mesh of 10×8×4. A finite mesh misses a little of the longest waves' motion. At 300 K the distinct sites have the following, in Å², with B = 8π²U for the mean.

| Element and Wyckoff letter | x | y | z | Least U | Middle | Greatest | Mean U | B |
| --- | --- | --- | --- | --- | --- | --- | --- | --- |
| C a | 0.3503 | 0.2906 | 0.0566 | 0.0168 | 0.0172 | 0.0342 | 0.0227 | 1.79 |
| C a | 0.3375 | 0.7709 | 0.9747 | 0.0159 | 0.0194 | 0.0500 | 0.0284 | 2.24 |
| C a | 0.8085 | 0.8245 | 0.9482 | 0.0221 | 0.0242 | 0.0462 | 0.0308 | 2.44 |
| C a | 0.9855 | 0.3250 | 0.0046 | 0.0211 | 0.0246 | 0.0343 | 0.0266 | 2.10 |
| O a | 0.2016 | 0.8540 | 0.9931 | 0.0184 | 0.0285 | 0.0576 | 0.0348 | 2.75 |
| O a | 0.4626 | 0.4102 | 0.0184 | 0.0175 | 0.0203 | 0.0516 | 0.0298 | 2.35 |
| O a | 0.4501 | 0.7636 | 0.0265 | 0.0240 | 0.0312 | 0.0563 | 0.0372 | 2.93 |
| O a | 0.8139 | 0.6914 | 0.0017 | 0.0228 | 0.0314 | 0.0913 | 0.0485 | 3.83 |
| O a | 0.3592 | 0.6939 | 0.9032 | 0.0171 | 0.0275 | 0.0526 | 0.0324 | 2.56 |
| O a | 0.3086 | 0.1785 | 0.0125 | 0.0167 | 0.0200 | 0.0489 | 0.0285 | 2.25 |
| O a | 0.9265 | 0.8607 | 0.1482 | 0.0233 | 0.0250 | 0.0471 | 0.0318 | 2.51 |
| O a | 0.6187 | 0.2146 | 0.8768 | 0.0228 | 0.0311 | 0.0344 | 0.0294 | 2.33 |
| O a | 0.0659 | 0.4609 | 0.0112 | 0.0226 | 0.0261 | 0.0345 | 0.0278 | 2.19 |
| O a | 0.8299 | 0.9726 | 0.9752 | 0.0220 | 0.0223 | 0.0476 | 0.0306 | 2.42 |
| O a | 0.9170 | 0.2314 | 0.0781 | 0.0250 | 0.0272 | 0.0611 | 0.0378 | 2.98 |
| O a | 0.2861 | 0.2954 | 0.1410 | 0.0183 | 0.0225 | 0.0467 | 0.0292 | 2.30 |
| O a | 0.9830 | 0.2974 | 0.9217 | 0.0220 | 0.0327 | 0.0595 | 0.0381 | 3.00 |
| O a | 0.7881 | 0.8366 | 0.8646 | 0.0225 | 0.0375 | 0.0696 | 0.0432 | 3.41 |
| O a | 0.1722 | 0.6356 | 0.1571 | 0.0170 | 0.0282 | 0.0333 | 0.0262 | 2.07 |
| O a | 0.3532 | 0.4103 | 0.8419 | 0.0175 | 0.0216 | 0.0296 | 0.0229 | 1.81 |
| Sn a | 0.3730 | 0.1531 | 0.8617 | 0.0145 | 0.0213 | 0.0365 | 0.0241 | 1.90 |
| Sn a | 0.8554 | 0.1225 | 0.8348 | 0.0169 | 0.0271 | 0.0330 | 0.0257 | 2.03 |
| Sn a | 0.9179 | 0.5947 | 0.1418 | 0.0206 | 0.0267 | 0.0315 | 0.0263 | 2.07 |
| Sn a | 0.4146 | 0.5412 | 0.1492 | 0.0154 | 0.0301 | 0.0359 | 0.0271 | 2.14 |
| Sn a | 0.1690 | 0.3955 | 0.6408 | 0.0213 | 0.0303 | 0.0312 | 0.0276 | 2.18 |
| Sn a | 0.7369 | 0.9540 | 0.4453 | 0.0217 | 0.0241 | 0.0263 | 0.0240 | 1.89 |
| Sn a | 0.9487 | 0.1730 | 0.5560 | 0.0198 | 0.0233 | 0.0272 | 0.0234 | 1.85 |
| Sn a | 0.2463 | 0.9610 | 0.4430 | 0.0210 | 0.0271 | 0.0327 | 0.0269 | 2.13 |
| Sn a | 0.6794 | 0.4041 | 0.6387 | 0.0194 | 0.0322 | 0.0433 | 0.0316 | 2.50 |
| Sn a | 0.5306 | 0.2172 | 0.3462 | 0.0233 | 0.0346 | 0.0498 | 0.0359 | 2.84 |
| Sn a | 0.1452 | 0.5636 | 0.8578 | 0.0200 | 0.0242 | 0.0421 | 0.0288 | 2.27 |
| Sn a | 0.5891 | 0.4902 | 0.8707 | 0.0177 | 0.0210 | 0.0401 | 0.0263 | 2.07 |
| Sn a | 0.1920 | 0.9075 | 0.1366 | 0.0160 | 0.0202 | 0.0499 | 0.0287 | 2.27 |
| Sn a | 0.7395 | 0.0182 | 0.1157 | 0.0231 | 0.0270 | 0.0358 | 0.0286 | 2.26 |
| Sn a | 0.4551 | 0.1738 | 0.5610 | 0.0219 | 0.0263 | 0.0306 | 0.0263 | 2.07 |
| Sn a | 0.5185 | 0.7314 | 0.3582 | 0.0201 | 0.0312 | 0.0325 | 0.0279 | 2.20 |
| Sn a | 0.4432 | 0.6719 | 0.5694 | 0.0212 | 0.0235 | 0.0249 | 0.0232 | 1.83 |
| Sn a | 0.9518 | 0.6783 | 0.5722 | 0.0222 | 0.0275 | 0.0357 | 0.0285 | 2.25 |
| Sn a | 0.7433 | 0.4514 | 0.4284 | 0.0218 | 0.0243 | 0.0389 | 0.0283 | 2.24 |
| Sn a | 0.2492 | 0.4466 | 0.4297 | 0.0215 | 0.0243 | 0.0276 | 0.0245 | 1.93 |
| Pb a | 0.1645 | 0.9109 | 0.6645 | 0.0238 | 0.0318 | 0.0415 | 0.0324 | 2.56 |
| Pb a | 0.0225 | 0.7339 | 0.3559 | 0.0206 | 0.0307 | 0.0412 | 0.0308 | 2.43 |
| Pb a | 0.6637 | 0.8964 | 0.6662 | 0.0230 | 0.0343 | 0.0416 | 0.0330 | 2.60 |
| Pb a | 0.0266 | 0.2190 | 0.3349 | 0.0247 | 0.0312 | 0.0358 | 0.0306 | 2.41 |

| T (K) | Mean U of C | Mean U of O | Mean U of Sn | Mean U of Pb |
| --- | --- | --- | --- | --- |
| 0 | 0.0036 | 0.0050 | 0.0023 | 0.0021 |
| 100 | 0.0103 | 0.0125 | 0.0094 | 0.0107 |
| 200 | 0.0186 | 0.0226 | 0.0182 | 0.0212 |
| 300 | 0.0272 | 0.0330 | 0.0272 | 0.0317 |
| 400 | 0.0358 | 0.0436 | 0.0362 | 0.0422 |
| 600 | 0.0531 | 0.0649 | 0.0542 | 0.0633 |
| 900 | 0.0793 | 0.0970 | 0.0813 | 0.0949 |

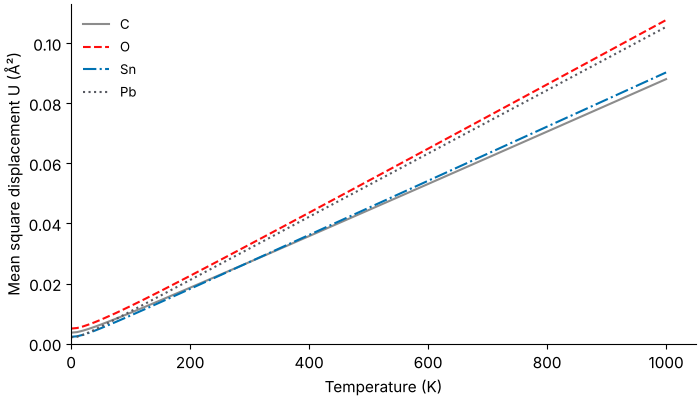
The harmonic mean square displacement along one direction in S105, averaged over directions and over each element's atoms. What remains at 0 K is zero-point motion.

#### The strongest X-ray line, worked through

For 0 0 1, d = 14.4306 Å, so 2θ = 6.12° and sin θ/λ = 0.0346 per Å. Each element's sum is over its atoms in the calculated cell of 44, and holds their phases and thermal factors.

| Element | f (electrons) | Sum, real part | Imaginary part |
| --- | --- | --- | --- |
| C | 5.88 | 3.863 | −0.101 |
| O | 7.90 | 13.211 | −0.207 |
| Sn | 49.47 | −4.727 | −0.095 |
| Pb | 81.37 | −2.136 | −0.076 |

Adding f times each sum gives |F| = 280.9 electrons. The line's strength is |F|² times the number of equivalent reflections, 2, times the Lorentz and polarisation factor (1 + cos²2θ)/(sin²θ·cos θ) = 698.9. Neutrons have the same form without the factor 1 + cos²2θ.

#### Lines

From 2θ = 3.1° to 70°, 221 distinct reflections reach 1% of the strongest for X-rays or for neutrons. These are the 150 strongest. Reflections that overlap are listed apart.

| h k l | d (Å) | 2θ (°) | Equivalents | X-ray F (electrons) | X-ray strength (strongest = 100) | Neutron F (fm) | Neutron strength (strongest = 100) |
| --- | --- | --- | --- | --- | --- | --- | --- |
| 0 0 1 | 14.4306 | 6.12 | 2 | 280.9 | 100.0 | 52.9 | 100.0 |
| 1 0 0 | 7.8753 | 11.23 | 2 | 76.0 | 2.2 | 21.0 | 4.7 |
| 1 0 1 | 7.6224 | 11.60 | 2 | 100.9 | 3.6 | 28.2 | 7.9 |
| 0 0 2 | 7.2153 | 12.26 | 2 | 87.0 | 2.4 | 66.4 | 39.5 |
| 0 1 −1 | 6.6986 | 13.21 | 2 | 100.6 | 2.7 | 13.7 | 1.5 |
| 1 0 −1 | 6.3706 | 13.89 | 2 | 68.5 | 1.1 | 15.0 | 1.6 |
| 1 0 2 | 5.9864 | 14.79 | 2 | 33.0 | 0.2 | 17.7 | 1.9 |
| 1 1 1 | 5.8054 | 15.25 | 2 | 55.9 | 0.6 | 16.3 | 1.6 |
| 0 1 2 | 5.7972 | 15.27 | 2 | 130.1 | 3.4 | 6.3 | 0.2 |
| 1 1 0 | 5.6892 | 15.56 | 2 | 107.1 | 2.2 | 27.2 | 4.1 |
| 1 −1 0 | 5.6170 | 15.76 | 2 | 21.1 | 0.1 | 23.2 | 2.9 |
| −1 1 1 | 5.1367 | 17.25 | 2 | 24.2 | 0.1 | 23.4 | 2.5 |
| 0 1 −2 | 5.0634 | 17.50 | 2 | 162.0 | 4.0 | 11.3 | 0.6 |
| 0 0 3 | 4.8102 | 18.43 | 2 | 58.6 | 0.5 | 25.9 | 2.7 |
| 0 1 3 | 4.4085 | 20.13 | 2 | 148.3 | 2.5 | 4.6 | 0.1 |
| 1 1 3 | 4.2245 | 21.01 | 2 | 104.4 | 1.1 | 32.7 | 3.3 |
| 0 2 0 | 4.0593 | 21.88 | 2 | 28.5 | 0.1 | 43.8 | 5.5 |
| 0 2 1 | 4.0534 | 21.91 | 2 | 36.6 | 0.1 | 41.5 | 4.9 |
| 2 0 1 | 4.0204 | 22.09 | 2 | 30.4 | 0.1 | 29.3 | 2.4 |
| 2 0 0 | 3.9377 | 22.56 | 2 | 92.1 | 0.8 | 27.9 | 2.1 |
| 2 0 2 | 3.8112 | 23.32 | 2 | 268.0 | 6.0 | 51.3 | 6.7 |
| 0 2 −1 | 3.7766 | 23.54 | 2 | 286.9 | 6.7 | 6.7 | 0.1 |
| 0 2 2 | 3.7623 | 23.63 | 2 | 262.2 | 5.6 | 7.0 | 0.1 |
| 1 2 1 | 3.7146 | 23.94 | 2 | 76.8 | 0.5 | 25.9 | 1.6 |
| 2 1 1 | 3.6779 | 24.18 | 2 | 227.4 | 4.0 | 31.7 | 2.4 |
| 2 0 −1 | 3.6102 | 24.64 | 2 | 297.3 | 6.6 | 72.1 | 11.9 |
| 0 0 4 | 3.6077 | 24.66 | 2 | 632.7 | 29.8 | 75.1 | 12.9 |
| 2 1 2 | 3.5670 | 24.94 | 2 | 333.7 | 8.1 | 38.7 | 3.3 |
| 2 1 0 | 3.5609 | 24.99 | 2 | 73.4 | 0.4 | 31.6 | 2.2 |
| 2 −1 1 | 3.5322 | 25.19 | 2 | 260.0 | 4.8 | 58.9 | 7.6 |
| 2 −1 0 | 3.5253 | 25.24 | 2 | 214.9 | 3.3 | 42.9 | 4.0 |
| 0 1 4 | 3.4762 | 25.61 | 2 | 90.7 | 0.6 | 33.9 | 2.4 |
| 1 1 4 | 3.4581 | 25.74 | 2 | 110.8 | 0.8 | 30.8 | 2.0 |
| 0 2 −2 | 3.3493 | 26.59 | 2 | 167.7 | 1.8 | 44.7 | 3.9 |
| 2 −1 2 | 3.3437 | 26.64 | 2 | 221.1 | 3.1 | 65.7 | 8.5 |
| 0 2 3 | 3.3327 | 26.73 | 2 | 147.8 | 1.4 | 29.8 | 1.7 |
| −2 1 1 | 3.3262 | 26.78 | 2 | 144.3 | 1.3 | 33.7 | 2.2 |
| 1 1 −3 | 3.2934 | 27.05 | 2 | 127.6 | 1.0 | 44.7 | 3.8 |
| 2 1 3 | 3.2815 | 27.15 | 2 | 75.9 | 0.3 | 43.5 | 3.6 |
| 2 1 −1 | 3.2719 | 27.23 | 2 | 94.4 | 0.5 | 30.4 | 1.7 |
| 2 0 −2 | 3.1853 | 27.99 | 2 | 64.9 | 0.2 | 35.5 | 2.3 |
| 0 1 −4 | 3.1426 | 28.38 | 2 | 229.2 | 2.9 | 53.4 | 5.0 |
| 2 −1 3 | 3.0382 | 29.37 | 2 | 51.4 | 0.1 | 50.4 | 4.1 |
| −2 1 2 | 3.0164 | 29.59 | 2 | 258.0 | 3.4 | 31.2 | 1.6 |
| 2 0 4 | 2.9932 | 29.83 | 2 | 337.0 | 5.6 | 55.2 | 4.8 |
| 1 2 −2 | 2.9895 | 29.86 | 2 | 163.6 | 1.3 | 37.1 | 2.2 |
| 2 2 1 | 2.9319 | 30.46 | 2 | 718.2 | 24.5 | 87.3 | 11.6 |
| 2 1 4 | 2.9268 | 30.52 | 2 | 211.7 | 2.1 | 43.5 | 2.9 |
| 2 1 −2 | 2.9166 | 30.63 | 2 | 214.2 | 2.2 | 16.1 | 0.4 |
| 0 2 −3 | 2.9138 | 30.66 | 2 | 610.4 | 17.4 | 99.8 | 15.0 |
| 2 2 2 | 2.9027 | 30.78 | 2 | 569.3 | 15.1 | 90.6 | 12.3 |
| 0 2 4 | 2.8986 | 30.82 | 2 | 615.9 | 17.6 | 89.3 | 11.9 |
| 2 2 0 | 2.8446 | 31.42 | 2 | 502.4 | 11.2 | 90.3 | 11.7 |
| 0 1 5 | 2.8437 | 31.43 | 2 | 210.7 | 2.0 | 59.8 | 5.1 |
| 2 −2 0 | 2.8085 | 31.84 | 2 | 808.3 | 28.2 | 89.6 | 11.3 |
| 2 −2 1 | 2.7866 | 32.09 | 2 | 640.0 | 17.4 | 109.6 | 16.6 |
| 2 0 −3 | 2.7735 | 32.25 | 2 | 539.0 | 12.2 | 62.3 | 5.3 |
| 2 2 3 | 2.7667 | 32.33 | 2 | 196.3 | 1.6 | 26.6 | 1.0 |
| 1 1 −4 | 2.7541 | 32.48 | 2 | 88.9 | 0.3 | 36.4 | 1.8 |
| −2 2 1 | 2.7279 | 32.80 | 2 | 315.5 | 4.0 | 82.1 | 8.9 |
| 2 −1 4 | 2.7033 | 33.11 | 2 | 227.0 | 2.0 | 30.9 | 1.2 |
| −2 1 3 | 2.6819 | 33.38 | 2 | 290.9 | 3.3 | 42.1 | 2.3 |
| 0 3 2 | 2.6548 | 33.73 | 2 | 331.4 | 4.2 | 66.2 | 5.5 |
| 1 3 1 | 2.6205 | 34.19 | 2 | 219.7 | 1.8 | 35.9 | 1.6 |
| 2 0 5 | 2.6046 | 34.40 | 2 | 659.6 | 15.9 | 90.4 | 9.9 |
| 0 3 −1 | 2.5969 | 34.51 | 2 | 157.4 | 0.9 | 36.5 | 1.6 |
| 2 2 4 | 2.5632 | 34.98 | 2 | 293.9 | 3.0 | 43.7 | 2.3 |
| 1 0 −5 | 2.5421 | 35.28 | 2 | 99.4 | 0.3 | 41.8 | 2.0 |
| 0 2 −4 | 2.5317 | 35.43 | 2 | 526.1 | 9.5 | 73.1 | 6.2 |
| 0 2 5 | 2.5188 | 35.61 | 2 | 520.0 | 9.2 | 71.9 | 5.9 |
| 0 3 3 | 2.5082 | 35.77 | 2 | 139.5 | 0.7 | 41.5 | 1.9 |
| 3 −1 0 | 2.4885 | 36.06 | 2 | 31.2 | 0.0 | 56.3 | 3.5 |
| 2 2 −2 | 2.4478 | 36.68 | 2 | 259.0 | 2.1 | 27.7 | 0.8 |
| 2 0 −4 | 2.4180 | 37.15 | 2 | 599.7 | 11.1 | 101.8 | 11.0 |
| 0 0 6 | 2.4051 | 37.36 | 2 | 286.1 | 2.5 | 72.8 | 5.5 |
| 2 −1 5 | 2.3909 | 37.59 | 2 | 254.8 | 2.0 | 27.8 | 0.8 |
| −3 1 1 | 2.3897 | 37.61 | 2 | 36.1 | 0.0 | 61.2 | 3.9 |
| −2 2 3 | 2.3675 | 37.98 | 2 | 243.2 | 1.7 | 37.8 | 1.4 |
| 2 2 5 | 2.3353 | 38.52 | 2 | 250.6 | 1.8 | 26.7 | 0.7 |
| 2 3 1 | 2.2997 | 39.14 | 2 | 185.9 | 1.0 | 51.7 | 2.6 |
| 2 3 2 | 2.2995 | 39.14 | 2 | 111.0 | 0.3 | 54.4 | 2.8 |
| 2 −2 4 | 2.2798 | 39.50 | 2 | 319.8 | 2.8 | 41.2 | 1.6 |
| 2 0 6 | 2.2774 | 39.54 | 2 | 534.0 | 7.7 | 87.7 | 7.3 |
| 2 1 6 | 2.2745 | 39.59 | 2 | 294.3 | 2.3 | 36.4 | 1.2 |
| −3 1 2 | 2.2453 | 40.13 | 2 | 28.0 | 0.0 | 45.9 | 1.9 |
| 2 3 3 | 2.2430 | 40.17 | 2 | 81.1 | 0.2 | 40.9 | 1.5 |
| 2 2 −3 | 2.2197 | 40.61 | 2 | 283.6 | 2.0 | 37.8 | 1.3 |
| 0 2 −5 | 2.2148 | 40.71 | 2 | 505.4 | 6.4 | 79.5 | 5.7 |
| 0 2 6 | 2.2043 | 40.91 | 2 | 452.9 | 5.1 | 85.4 | 6.5 |
| 1 −3 3 | 2.1992 | 41.01 | 2 | 79.8 | 0.2 | 48.1 | 2.0 |
| 1 0 −6 | 2.1755 | 41.47 | 2 | 148.0 | 0.5 | 50.5 | 2.2 |
| −2 2 4 | 2.1575 | 41.84 | 2 | 393.7 | 3.7 | 64.6 | 3.6 |
| 2 3 −1 | 2.1427 | 42.14 | 2 | 170.6 | 0.7 | 51.2 | 2.2 |
| 2 0 −5 | 2.1239 | 42.53 | 2 | 420.0 | 4.0 | 53.5 | 2.4 |
| 0 1 7 | 2.0660 | 43.78 | 2 | 198.1 | 0.8 | 53.2 | 2.2 |
| 0 0 7 | 2.0615 | 43.88 | 2 | 217.5 | 1.0 | 74.0 | 4.3 |
| 0 4 1 | 2.0485 | 44.18 | 2 | 650.5 | 8.9 | 101.5 | 8.0 |
| 0 4 0 | 2.0297 | 44.61 | 2 | 417.2 | 3.6 | 64.6 | 3.2 |
| 0 4 2 | 2.0267 | 44.68 | 2 | 414.3 | 3.5 | 68.0 | 3.5 |
| 1 −3 4 | 2.0261 | 44.69 | 2 | 76.9 | 0.1 | 45.8 | 1.6 |
| 2 3 −2 | 2.0138 | 44.98 | 2 | 95.9 | 0.2 | 47.0 | 1.7 |
| 4 0 2 | 2.0102 | 45.06 | 2 | 627.8 | 7.9 | 116.7 | 10.2 |
| 2 1 −5 | 2.0096 | 45.08 | 2 | 264.2 | 1.4 | 49.8 | 1.9 |
| 4 0 1 | 2.0084 | 45.11 | 2 | 586.6 | 6.9 | 99.8 | 7.4 |
| 4 0 3 | 1.9740 | 45.94 | 2 | 257.5 | 1.3 | 59.1 | 2.5 |
| 0 2 −6 | 1.9562 | 46.38 | 2 | 261.5 | 1.3 | 46.1 | 1.5 |
| 0 3 6 | 1.9324 | 46.98 | 2 | 361.4 | 2.4 | 55.7 | 2.2 |
| 2 3 6 | 1.8721 | 48.59 | 2 | 178.8 | 0.5 | 51.0 | 1.7 |
| 0 3 −5 | 1.8529 | 49.13 | 2 | 235.3 | 0.9 | 61.2 | 2.4 |
| 4 2 3 | 1.8250 | 49.93 | 2 | 203.8 | 0.7 | 51.1 | 1.6 |
| 4 0 −2 | 1.8051 | 50.52 | 2 | 289.1 | 1.3 | 59.6 | 2.2 |
| 0 4 −3 | 1.7854 | 51.12 | 2 | 299.2 | 1.3 | 56.5 | 1.9 |
| 0 2 −7 | 1.7451 | 52.39 | 2 | 335.2 | 1.6 | 58.5 | 2.0 |
| 2 −4 2 | 1.7322 | 52.81 | 2 | 248.8 | 0.9 | 62.0 | 2.2 |
| 2 4 5 | 1.7132 | 53.44 | 2 | 263.6 | 0.9 | 57.8 | 1.9 |
| 2 0 −7 | 1.6860 | 54.37 | 2 | 318.6 | 1.3 | 63.0 | 2.2 |
| 2 4 −2 | 1.6746 | 54.77 | 2 | 385.7 | 1.9 | 76.6 | 3.2 |
| 2 −4 3 | 1.6687 | 54.98 | 2 | 327.3 | 1.4 | 75.4 | 3.1 |
| 4 2 6 | 1.6408 | 56.00 | 2 | 513.4 | 3.2 | 102.1 | 5.4 |
| 4 2 −2 | 1.6360 | 56.18 | 2 | 377.5 | 1.7 | 64.6 | 2.2 |
| 2 4 6 | 1.6290 | 56.44 | 2 | 438.5 | 2.3 | 60.4 | 1.9 |
| −2 3 6 | 1.6238 | 56.64 | 2 | 213.0 | 0.5 | 59.7 | 1.8 |
| −2 4 4 | 1.6222 | 56.70 | 2 | 456.8 | 2.5 | 96.6 | 4.8 |
| 2 0 9 | 1.6083 | 57.23 | 2 | 374.0 | 1.6 | 89.0 | 4.0 |
| 0 0 9 | 1.6034 | 57.43 | 2 | 380.7 | 1.7 | 73.0 | 2.7 |
| 4 −2 5 | 1.5997 | 57.57 | 2 | 459.8 | 2.4 | 89.1 | 4.0 |
| −1 5 1 | 1.5924 | 57.86 | 2 | 168.5 | 0.3 | 61.3 | 1.9 |
| 2 −4 4 | 1.5920 | 57.88 | 2 | 508.8 | 2.9 | 84.7 | 3.6 |
| −4 2 3 | 1.5895 | 57.97 | 2 | 459.1 | 2.4 | 79.2 | 3.1 |
| 2 4 −3 | 1.5865 | 58.09 | 2 | 481.9 | 2.6 | 78.2 | 3.0 |
| 4 2 7 | 1.5534 | 59.45 | 2 | 389.1 | 1.6 | 64.0 | 2.0 |
| 4 2 −3 | 1.5483 | 59.67 | 2 | 478.9 | 2.4 | 85.6 | 3.5 |
| 2 4 7 | 1.5383 | 60.10 | 2 | 395.0 | 1.6 | 87.7 | 3.6 |
| 2 −1 9 | 1.5368 | 60.16 | 2 | 313.0 | 1.0 | 67.5 | 2.1 |
| 4 −2 6 | 1.5191 | 60.94 | 2 | 454.4 | 2.1 | 69.1 | 2.2 |
| −4 2 4 | 1.5082 | 61.43 | 2 | 394.8 | 1.5 | 68.0 | 2.1 |
| 2 4 −4 | 1.4947 | 62.04 | 2 | 347.2 | 1.2 | 67.2 | 2.0 |
| 4 4 3 | 1.4661 | 63.39 | 2 | 362.8 | 1.2 | 69.3 | 2.1 |
| 4 4 2 | 1.4660 | 63.40 | 2 | 428.8 | 1.7 | 70.1 | 2.1 |
| −2 4 6 | 1.4550 | 63.93 | 2 | 406.6 | 1.5 | 83.8 | 3.0 |
| 4 4 1 | 1.4509 | 64.13 | 2 | 290.5 | 0.8 | 69.7 | 2.1 |
| 0 0 10 | 1.4431 | 64.52 | 2 | 449.0 | 1.8 | 83.7 | 3.0 |
| 2 2 10 | 1.4385 | 64.75 | 2 | 308.2 | 0.8 | 77.7 | 2.5 |
| 4 −2 7 | 1.4351 | 64.93 | 2 | 232.0 | 0.5 | 61.5 | 1.6 |
| 2 −2 9 | 1.4278 | 65.30 | 2 | 265.4 | 0.6 | 78.5 | 2.6 |
| 4 −4 1 | 1.4054 | 66.48 | 2 | 423.9 | 1.5 | 98.6 | 3.9 |
| 4 −4 0 | 1.4042 | 66.54 | 2 | 452.9 | 1.7 | 73.9 | 2.2 |
| 4 4 6 | 1.3833 | 67.68 | 2 | 198.5 | 0.3 | 65.2 | 1.7 |
| 2 2 −8 | 1.3771 | 68.03 | 2 | 335.6 | 0.9 | 71.7 | 2.0 |
| −2 2 9 | 1.3596 | 69.02 | 2 | 394.7 | 1.2 | 64.8 | 1.6 |

### Limits

As a test, six supercells were drawn from the harmonic phonons' own distribution of displacements, with zero-point motion. This is the rms force that the harmonic constants miss in them, as a share of the whole, at the first of 100, 300 and 600 K where it passes 40%. The test's supercell is smaller than the phonons', and has harmonic constants of its own. A large share need not shift an element's mean frequency much.

| T (K) | All atoms of S105 | C | O | Sn | Pb |
| --- | --- | --- | --- | --- | --- |
| 300 | 33% | 24% | 38% | 37% | 44% |
| 600 | 53% | 36% | 61% | 52% | 60% |

Texture, absorption, anomalous scattering and diffuse scattering are left out. The peaks' angles have no error bar, since the learned potential's relaxed structure is too far from DFT's for their lines to be compared. For these phonons DFT's structure of S105 was relaxed afresh in the learned potential, which changed it by −0.7% in volume and up to 0.31 Å in an atom's place. Only the thermal motion and expansion come from the result, which can differ from the search's structure too. With the force constants interpolated between the supercell's own wave vectors, S105 has imaginary modes down to 0.11i THz, which are left out of any sum that meets them. At q = (−1/8, 1/16, 1/8) in the conventional cell's reciprocal axes, interpolation gives 0.11i THz, and a supercell that holds that wave vector gives 0.14 THz. So that mode is an artefact of the interpolation. In S105 53% of the rms force at 600 K isn't harmonic, so its values at that temperature and above are rough. For Pb in S105 44% of the rms force isn't harmonic at 300 K, so that element's motion is rough from there. No separate long-range electric term is added to the phonons, so the splitting of longitudinal from transverse optical modes is missing at Γ and rough near it.



Further known sources of error: the form of the fit or interpolation; the mesh of k-points or wave vectors.

## Local structure and the atoms' vibrations of polymorph S105

The phonons here are calculated in the learned interatomic potential that was used for the structure search.

Total scattering and X-ray absorption fine structure see distances between atoms, blurred by vibration. Neighbours tend to move together, so the blur is less than their separate motions would give. For two atoms joined by the unit vector d, the mean square relative displacement is σ² = d·U₁·d + d·U₂·d − 2⟨(d·u₁)(d·u₂)⟩, where U is an atom's own mean square displacement and the last term is summed over all the phonons with their phases.

### Polymorph S105

The phonons are the learned potential's, from a supercell of 2024 atoms and a mesh of 10×8×4 wave vectors. Distances are those of its static structure, with no thermal expansion.

#### Near contacts

Each row is a set of contacts that symmetry makes equal, in the first shell of its two elements. Two elements are listed if their shortest distance is within 1.25 times the larger of their nearest-neighbour distances. A shell ends at the widest gap in their distances that begins within 1.35 times the shortest. σ² is in Å². The last column is the share of the two atoms' separate motion at 300 K that their moving together removes.

| Pair | Length (Å) | In the primitive cell | σ² at 20 K | σ² at 100 K | σ² at 200 K | σ² at 300 K | σ² at 450 K | σ² at 600 K | Correlation |
| --- | --- | --- | --- | --- | --- | --- | --- | --- | --- |
| C–O | 1.253 | 1 | 0.0017 | 0.0017 | 0.0017 | 0.0017 | 0.0018 | 0.0019 | 97% |
| C–O | 1.267 | 1 | 0.0018 | 0.0018 | 0.0018 | 0.0019 | 0.0020 | 0.0021 | 97% |
| C–O | 1.268 | 1 | 0.0017 | 0.0018 | 0.0018 | 0.0018 | 0.0019 | 0.0020 | 95% |
| C–O | 1.271 | 1 | 0.0018 | 0.0018 | 0.0018 | 0.0018 | 0.0019 | 0.0020 | 95% |
| C–O | 1.273 | 1 | 0.0018 | 0.0018 | 0.0018 | 0.0018 | 0.0019 | 0.0020 | 97% |
| C–O | 1.279 | 1 | 0.0018 | 0.0018 | 0.0019 | 0.0019 | 0.0020 | 0.0021 | 98% |
| C–O | 1.282 | 1 | 0.0018 | 0.0018 | 0.0018 | 0.0019 | 0.0019 | 0.0021 | 98% |
| C–O | 1.284 | 1 | 0.0019 | 0.0019 | 0.0019 | 0.0019 | 0.0020 | 0.0022 | 96% |
| C–O | 1.291 | 1 | 0.0019 | 0.0019 | 0.0019 | 0.0019 | 0.0020 | 0.0022 | 95% |
| C–O | 1.301 | 1 | 0.0019 | 0.0019 | 0.0020 | 0.0020 | 0.0021 | 0.0023 | 96% |
| C–O | 1.318 | 1 | 0.0020 | 0.0020 | 0.0021 | 0.0021 | 0.0023 | 0.0025 | 95% |
| C–O | 1.344 | 1 | 0.0022 | 0.0022 | 0.0023 | 0.0023 | 0.0025 | 0.0028 | 95% |
| Sn–O | 2.035 | 1 | 0.0022 | 0.0023 | 0.0026 | 0.0030 | 0.0038 | 0.0047 | 95% |
| Sn–O | 2.045 | 1 | 0.0023 | 0.0024 | 0.0027 | 0.0032 | 0.0041 | 0.0051 | 94% |
| Sn–O | 2.061 | 1 | 0.0024 | 0.0025 | 0.0029 | 0.0035 | 0.0045 | 0.0057 | 94% |
| Sn–O | 2.072 | 1 | 0.0025 | 0.0026 | 0.0030 | 0.0036 | 0.0047 | 0.0059 | 95% |
| Sn–O | 2.073 | 1 | 0.0024 | 0.0025 | 0.0028 | 0.0033 | 0.0043 | 0.0054 | 92% |
| Sn–O | 2.076 | 1 | 0.0024 | 0.0026 | 0.0029 | 0.0035 | 0.0046 | 0.0058 | 93% |
| Sn–O | 2.100 | 1 | 0.0027 | 0.0029 | 0.0034 | 0.0043 | 0.0057 | 0.0072 | 93% |
| Sn–O | 2.125 | 1 | 0.0029 | 0.0031 | 0.0037 | 0.0045 | 0.0061 | 0.0078 | 95% |
| Sn–O | 2.126 | 1 | 0.0028 | 0.0030 | 0.0034 | 0.0042 | 0.0056 | 0.0071 | 93% |
| Sn–O | 2.146 | 1 | 0.0027 | 0.0028 | 0.0034 | 0.0043 | 0.0057 | 0.0073 | 93% |
| Sn–O | 2.169 | 1 | 0.0033 | 0.0037 | 0.0047 | 0.0060 | 0.0083 | 0.0107 | 89% |
| Sn–O | 2.175 | 1 | 0.0028 | 0.0032 | 0.0041 | 0.0054 | 0.0074 | 0.0095 | 91% |
| Sn–O | 2.186 | 1 | 0.0033 | 0.0035 | 0.0043 | 0.0055 | 0.0075 | 0.0096 | 86% |
| Sn–O | 2.201 | 1 | 0.0032 | 0.0034 | 0.0043 | 0.0054 | 0.0075 | 0.0096 | 87% |
| Sn–O | 2.219 | 1 | 0.0031 | 0.0035 | 0.0045 | 0.0059 | 0.0081 | 0.0105 | 89% |
| Sn–O | 2.220 | 1 | 0.0032 | 0.0036 | 0.0048 | 0.0064 | 0.0089 | 0.0116 | 84% |
| Sn–O | 2.226 | 1 | 0.0031 | 0.0035 | 0.0048 | 0.0063 | 0.0088 | 0.0114 | 84% |
| Sn–O | 2.232 | 1 | 0.0038 | 0.0044 | 0.0059 | 0.0079 | 0.0111 | 0.0144 | 85% |
| Sn–O | 2.237 | 1 | 0.0037 | 0.0042 | 0.0058 | 0.0078 | 0.0110 | 0.0144 | 90% |
| Sn–O | 2.259 | 1 | 0.0036 | 0.0041 | 0.0055 | 0.0073 | 0.0102 | 0.0133 | 85% |
| Sn–O | 2.272 | 1 | 0.0039 | 0.0046 | 0.0064 | 0.0086 | 0.0122 | 0.0159 | 83% |
| Sn–O | 2.286 | 1 | 0.0038 | 0.0048 | 0.0070 | 0.0095 | 0.0136 | 0.0178 | 76% |
| Sn–O | 2.344 | 1 | 0.0048 | 0.0062 | 0.0094 | 0.0131 | 0.0189 | 0.0249 | 80% |
| Sn–O | 2.359 | 1 | 0.0057 | 0.0077 | 0.0122 | 0.0173 | 0.0253 | 0.0333 | 77% |
| Sn–O | 2.366 | 1 | 0.0046 | 0.0070 | 0.0116 | 0.0166 | 0.0243 | 0.0321 | 68% |
| Sn–O | 2.372 | 1 | 0.0050 | 0.0079 | 0.0133 | 0.0191 | 0.0280 | 0.0371 | 67% |
| Sn–O | 2.500 | 1 | 0.0051 | 0.0076 | 0.0124 | 0.0177 | 0.0258 | 0.0341 | 76% |
| Sn–O | 2.532 | 1 | 0.0054 | 0.0075 | 0.0120 | 0.0170 | 0.0248 | 0.0327 | 76% |
| Sn–O | 2.545 | 1 | 0.0063 | 0.0103 | 0.0176 | 0.0254 | 0.0373 | 0.0494 | 55% |
| Pb–O | 3.232 | 1 | 0.0071 | 0.0128 | 0.0224 | 0.0326 | 0.0482 | 0.0639 | 36% |
| Pb–O | 3.241 | 1 | 0.0057 | 0.0140 | 0.0260 | 0.0383 | 0.0568 | 0.0755 | 21% |
| Pb–O | 3.280 | 1 | 0.0062 | 0.0156 | 0.0292 | 0.0430 | 0.0639 | 0.0850 | 21% |
| Pb–O | 3.396 | 1 | 0.0064 | 0.0137 | 0.0245 | 0.0358 | 0.0530 | 0.0703 | 29% |
| Sn–Pb | 3.057 | 1 | 0.0021 | 0.0036 | 0.0065 | 0.0096 | 0.0142 | 0.0188 | 79% |
| Sn–Pb | 3.128 | 1 | 0.0024 | 0.0045 | 0.0083 | 0.0122 | 0.0182 | 0.0242 | 76% |
| Sn–Pb | 3.129 | 1 | 0.0026 | 0.0054 | 0.0099 | 0.0147 | 0.0219 | 0.0291 | 74% |
| Sn–Pb | 3.137 | 1 | 0.0024 | 0.0046 | 0.0084 | 0.0124 | 0.0185 | 0.0246 | 76% |
| Sn–Pb | 3.138 | 1 | 0.0025 | 0.0047 | 0.0087 | 0.0128 | 0.0190 | 0.0253 | 76% |
| Sn–Pb | 3.153 | 1 | 0.0028 | 0.0060 | 0.0113 | 0.0167 | 0.0248 | 0.0331 | 73% |
| Sn–Pb | 3.162 | 1 | 0.0028 | 0.0061 | 0.0114 | 0.0169 | 0.0252 | 0.0335 | 68% |
| Sn–Pb | 3.165 | 1 | 0.0027 | 0.0058 | 0.0107 | 0.0159 | 0.0237 | 0.0315 | 77% |
| Sn–Pb | 3.172 | 1 | 0.0029 | 0.0063 | 0.0119 | 0.0177 | 0.0263 | 0.0350 | 76% |
| Sn–Pb | 3.187 | 1 | 0.0032 | 0.0073 | 0.0138 | 0.0205 | 0.0307 | 0.0408 | 73% |
| Sn–Pb | 3.189 | 1 | 0.0030 | 0.0066 | 0.0124 | 0.0184 | 0.0274 | 0.0365 | 66% |
| Sn–Pb | 3.192 | 1 | 0.0030 | 0.0069 | 0.0131 | 0.0194 | 0.0290 | 0.0386 | 64% |
| Sn–Pb | 3.208 | 1 | 0.0030 | 0.0069 | 0.0130 | 0.0193 | 0.0288 | 0.0383 | 65% |
| Sn–Pb | 3.216 | 1 | 0.0030 | 0.0069 | 0.0131 | 0.0194 | 0.0290 | 0.0385 | 71% |
| Sn–Pb | 3.233 | 1 | 0.0033 | 0.0078 | 0.0147 | 0.0219 | 0.0327 | 0.0435 | 60% |
| Sn–Pb | 3.234 | 1 | 0.0033 | 0.0079 | 0.0151 | 0.0224 | 0.0334 | 0.0445 | 57% |
| Sn–Pb | 3.238 | 1 | 0.0033 | 0.0080 | 0.0153 | 0.0227 | 0.0339 | 0.0451 | 64% |
| Sn–Pb | 3.253 | 1 | 0.0033 | 0.0077 | 0.0146 | 0.0217 | 0.0325 | 0.0432 | 62% |
| Sn–Pb | 3.261 | 1 | 0.0037 | 0.0094 | 0.0180 | 0.0268 | 0.0400 | 0.0533 | 59% |
| Sn–Pb | 3.286 | 1 | 0.0040 | 0.0107 | 0.0207 | 0.0308 | 0.0460 | 0.0612 | 55% |
| Sn–Pb | 3.342 | 1 | 0.0026 | 0.0055 | 0.0102 | 0.0150 | 0.0224 | 0.0298 | 65% |
| Pb–Pb | 3.695 | 1 | 0.0051 | 0.0178 | 0.0350 | 0.0523 | 0.0784 | 0.1044 | 21% |
| Pb–Pb | 3.705 | 1 | 0.0052 | 0.0183 | 0.0360 | 0.0539 | 0.0807 | 0.1076 | 28% |
| Pb–Pb | 4.238 | 1 | 0.0061 | 0.0225 | 0.0443 | 0.0663 | 0.0994 | 0.1325 | 15% |
| Pb–Pb | 4.522 | 1 | 0.0054 | 0.0193 | 0.0380 | 0.0568 | 0.0851 | 0.1135 | 17% |

Where a shell is narrow, a measurement sees its thermal σ² and the static variance of its lengths added together. By kind, and split at any gap of over 0.2 Å, these are:

| Pair | Contacts in the primitive cell | Mean length (Å) | Static variance (Å²) | Thermal σ² at 20 K (Å²) | At 300 K | Range of lengths (Å) | Range of σ² at 300 K |
| --- | --- | --- | --- | --- | --- | --- | --- |
| C–O | 12 | 1.286 | 0.0006 | 0.0018 | 0.0019 | 1.253 to 1.344 | 0.0017 to 0.0023 |
| Sn–O | 29 | 2.226 | 0.0195 | 0.0036 | 0.0085 | 2.035 to 2.545 | 0.0030 to 0.0254 |
| Pb–O | 4 | 3.287 | 0.0043 | 0.0063 | 0.0374 | 3.232 to 3.396 | 0.0326 to 0.0430 |
| Sn–Pb | 21 | 3.194 | 0.0039 | 0.0030 | 0.0184 | 3.057 to 3.342 | 0.0096 to 0.0308 |
| Pb–Pb from 3.69 Å | 2 | 3.700 | 0.0000 | 0.0052 | 0.0531 | 3.695 to 3.705 | 0.0523 to 0.0539 |
| Pb–Pb from 4.24 Å | 1 | 4.238 | 0.0000 | 0.0061 | 0.0663 | 4.238 to 4.238 | 0.0663 to 0.0663 |
| Pb–Pb from 4.52 Å | 1 | 4.522 | 0.0000 | 0.0054 | 0.0568 | 4.522 to 4.522 | 0.0568 to 0.0568 |

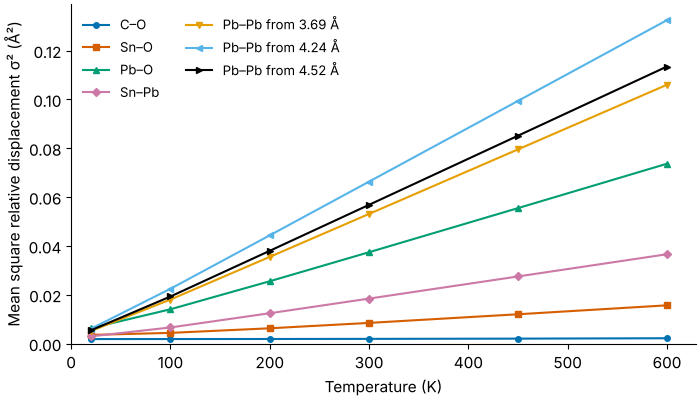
The mean σ² of each kind of near contact in S105. A stiff bond has a small value that rises slowly.

#### Pair distribution

Every pair within 13.5 Å adds a Gaussian of variance σ² at its distance. With ρᵢⱼ(r) the pairs of two elements per Å and per atom, each counted from both of its atoms, ρ the atoms per Å³ and w an element's weight, G(r) = Σ wᵢ·wⱼ·ρᵢⱼ(r)/(⟨w⟩²·r) − 4πr·ρ. Here ρ = 1/21.211. For X-rays w is taken as the atomic number, and for neutrons it is the natural element's scattering length in pymatgen's table. At 300 K, in 1/Å²:

| r (Å) | X-rays | neutrons |
| --- | --- | --- |
| 1.20 | −0.68 | 0.04 |
| 1.30 | −0.64 | 2.21 |
| 1.40 | −0.82 | −0.58 |
| 1.50 | −0.89 | −0.89 |
| 1.60 | −0.95 | −0.95 |
| 1.70 | −1.01 | −1.01 |
| 1.80 | −1.07 | −1.07 |
| 1.90 | −1.12 | −1.10 |
| 2.00 | −0.94 | −0.57 |
| 2.10 | −0.65 | 0.38 |
| 2.20 | −0.67 | 1.29 |
| 2.30 | −0.98 | 0.11 |
| 2.40 | −1.25 | −0.96 |
| 2.50 | −1.36 | −1.11 |
| 2.60 | −1.42 | −0.96 |
| 2.70 | −1.40 | −0.56 |
| 2.80 | −1.24 | −0.34 |
| 2.90 | −0.31 | 0.05 |
| 3.00 | 1.70 | 0.86 |
| 3.10 | 3.43 | 1.64 |
| 3.20 | 3.59 | 1.84 |
| 3.30 | 2.58 | 1.35 |
| 3.40 | 1.20 | 0.60 |
| 3.50 | 0.39 | 0.12 |
| 3.60 | 0.24 | −0.09 |
| 3.70 | 0.39 | −0.06 |
| 3.80 | 0.45 | 0.05 |
| 3.90 | 0.37 | 0.17 |
| 4.00 | 0.35 | 0.25 |
| 4.10 | 0.22 | 0.15 |
| 4.20 | 0.08 | 0.06 |
| 4.30 | −0.07 | 0.08 |
| 4.40 | −0.29 | 0.09 |
| 4.50 | −0.54 | 0.03 |
| 4.60 | −0.68 | −0.02 |
| 4.70 | −0.74 | −0.13 |
| 4.80 | −0.75 | −0.26 |
| 4.90 | −0.66 | −0.27 |
| 5.00 | −0.45 | −0.19 |
| 5.10 | −0.19 | −0.11 |
| 5.20 | 0.05 | −0.07 |
| 5.30 | 0.18 | −0.05 |
| 5.40 | 0.16 | −0.07 |
| 5.50 | 0.08 | −0.11 |
| 5.60 | 0.00 | −0.16 |
| 5.70 | −0.15 | −0.21 |
| 5.80 | −0.38 | −0.28 |
| 5.90 | −0.54 | −0.32 |
| 6.00 | −0.47 | −0.30 |
| 6.10 | −0.09 | −0.15 |
| 6.20 | 0.56 | 0.13 |
| 6.30 | 1.26 | 0.43 |
| 6.40 | 1.68 | 0.58 |
| 6.50 | 1.69 | 0.54 |
| 6.60 | 1.37 | 0.38 |
| 6.70 | 0.84 | 0.16 |
| 6.80 | 0.25 | −0.04 |
| 6.90 | −0.21 | −0.14 |
| 7.00 | −0.53 | −0.15 |
| 7.10 | −0.74 | −0.15 |
| 7.20 | −0.91 | −0.18 |
| 7.30 | −1.02 | −0.25 |
| 7.40 | −1.04 | −0.29 |
| 7.50 | −0.96 | −0.27 |
| 7.60 | −0.81 | −0.23 |
| 7.70 | −0.64 | −0.19 |
| 7.80 | −0.49 | −0.15 |
| 7.90 | −0.38 | −0.10 |
| 8.00 | −0.28 | 0.00 |

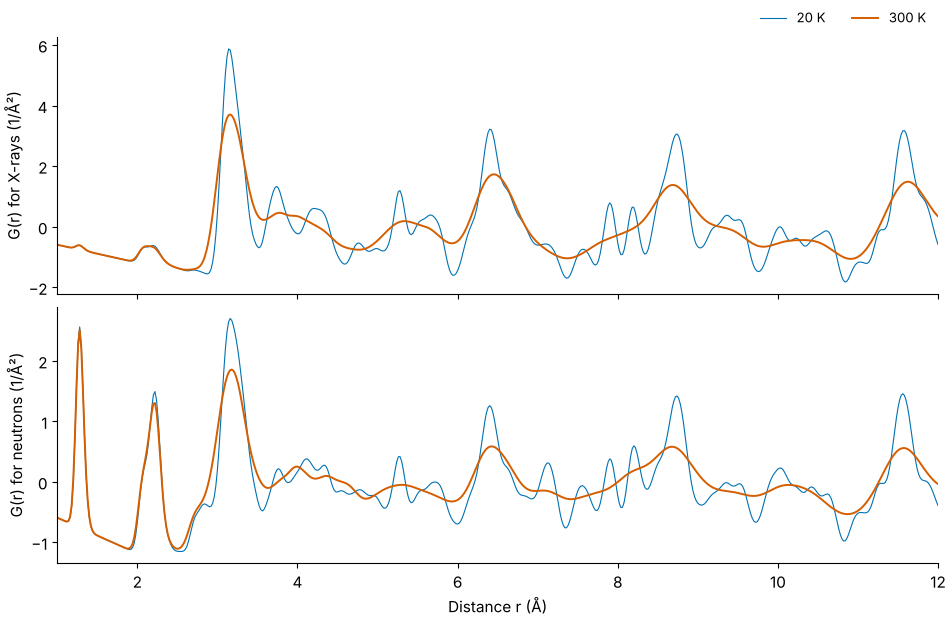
The reduced pair distribution function of S105 at 20 and 300 K, weighted for X-rays and for neutrons. The peaks' widths come from harmonic vibration alone, with no instrument's blur.

#### Kinetic energies and isotopes

An atom's kinetic energy K is half of its share of every mode's energy, and its mean force constant is its mass times its mean square angular frequency. K exceeds the classical 3kT/2 by an amount that, when hot, goes as the force constant over the mass, so among one element's sites the stiffest draws the heavy isotopes most. Modes too soft to count elsewhere are given their classical energy here. For a nominal isotope one unit heavier than the element's mean mass m, whether or not it has one, ln β = (K/kT − 3/2)/(m + 1), to first order in the mass. For the first site below at 300 K that is (98.546/25.852 − 1.5)/(12.01 + 1) = 177.69×10⁻³. Between two phases at equilibrium the difference of their 1000 ln β is the vibrational part of the fractionation, per thousand. In the heaviest elements the nucleus's size matters more.

| Element | Atoms | Nearest neighbour (Å) | K at 20 K (meV) | K at 300 K | K at 600 K | Force constant (N/m) | 1000 ln β at 300 K | At 600 K |
| --- | --- | --- | --- | --- | --- | --- | --- | --- |
| C | 1 | 1.268 | 92.425 | 98.546 | 117.079 | 876 | 177.69 | 58.75 |
| C | 1 | 1.279 | 93.080 | 99.056 | 117.319 | 879 | 179.21 | 59.11 |
| C | 1 | 1.253 | 91.511 | 97.899 | 116.662 | 869 | 175.77 | 58.13 |
| C | 1 | 1.273 | 92.179 | 98.342 | 116.793 | 866 | 177.09 | 58.33 |
| O | 1 | 1.282 | 46.829 | 61.793 | 91.594 | 393 | 52.37 | 15.97 |
| O | 1 | 1.318 | 45.585 | 60.470 | 90.494 | 356 | 49.36 | 14.72 |
| O | 1 | 1.279 | 44.502 | 60.268 | 90.691 | 369 | 48.90 | 14.94 |
| O | 1 | 1.253 | 44.034 | 60.888 | 91.363 | 394 | 50.31 | 15.71 |
| O | 1 | 1.291 | 45.737 | 60.795 | 90.890 | 372 | 50.10 | 15.17 |
| O | 1 | 1.271 | 46.803 | 61.571 | 91.503 | 392 | 51.87 | 15.87 |
| O | 1 | 2.035 | 36.349 | 50.924 | 84.058 | 169 | 27.64 | 7.40 |
| O | 1 | 2.045 | 35.001 | 50.482 | 83.834 | 164 | 26.63 | 7.14 |
| O | 1 | 1.301 | 46.465 | 60.772 | 90.777 | 367 | 50.05 | 15.04 |
| O | 1 | 1.344 | 46.561 | 60.646 | 90.407 | 350 | 49.76 | 14.62 |
| O | 1 | 1.273 | 44.309 | 60.768 | 91.088 | 382 | 50.04 | 15.40 |
| O | 1 | 1.268 | 45.900 | 61.682 | 91.742 | 402 | 52.12 | 16.14 |
| O | 1 | 1.284 | 42.402 | 59.815 | 90.432 | 361 | 47.87 | 14.65 |
| O | 1 | 1.267 | 43.314 | 60.801 | 91.249 | 389 | 50.11 | 15.58 |
| O | 1 | 2.061 | 36.144 | 50.851 | 84.011 | 168 | 27.47 | 7.34 |
| O | 1 | 2.073 | 38.803 | 52.317 | 84.825 | 189 | 30.81 | 8.27 |
| Sn | 1 | 2.072 | 11.916 | 40.642 | 78.520 | 184 | 0.60 | 0.16 |
| Sn | 1 | 2.045 | 11.398 | 40.424 | 78.409 | 163 | 0.53 | 0.14 |
| Sn | 1 | 2.100 | 10.810 | 40.191 | 78.281 | 138 | 0.46 | 0.12 |
| Sn | 1 | 2.061 | 11.399 | 40.419 | 78.405 | 162 | 0.53 | 0.14 |
| Sn | 1 | 3.011 | 7.298 | 39.301 | 77.818 | 49 | 0.17 | 0.04 |
| Sn | 1 | 3.091 | 8.119 | 39.392 | 77.864 | 58 | 0.20 | 0.05 |
| Sn | 1 | 3.074 | 8.119 | 39.395 | 77.865 | 58 | 0.20 | 0.05 |
| Sn | 1 | 3.075 | 8.104 | 39.391 | 77.863 | 58 | 0.20 | 0.05 |
| Sn | 1 | 2.987 | 7.575 | 39.347 | 77.842 | 54 | 0.18 | 0.05 |
| Sn | 1 | 3.062 | 6.913 | 39.246 | 77.791 | 44 | 0.15 | 0.04 |
| Sn | 1 | 2.076 | 11.151 | 40.325 | 78.354 | 152 | 0.50 | 0.13 |
| Sn | 1 | 2.126 | 10.890 | 40.223 | 78.296 | 141 | 0.47 | 0.12 |
| Sn | 1 | 2.125 | 11.586 | 40.439 | 78.410 | 163 | 0.54 | 0.14 |
| Sn | 1 | 2.035 | 11.682 | 40.604 | 78.504 | 181 | 0.59 | 0.15 |
| Sn | 1 | 3.062 | 8.149 | 39.399 | 77.867 | 59 | 0.20 | 0.05 |
| Sn | 1 | 3.025 | 7.182 | 39.283 | 77.809 | 48 | 0.16 | 0.04 |
| Sn | 1 | 3.025 | 7.858 | 39.356 | 77.846 | 55 | 0.19 | 0.05 |
| Sn | 1 | 3.057 | 8.036 | 39.388 | 77.862 | 58 | 0.20 | 0.05 |
| Sn | 1 | 2.987 | 7.958 | 39.379 | 77.857 | 57 | 0.19 | 0.05 |
| Sn | 1 | 3.011 | 7.923 | 39.372 | 77.854 | 56 | 0.19 | 0.05 |
| Pb | 1 | 3.138 | 5.117 | 39.018 | 77.676 | 40 | 0.04 | 0.01 |
| Pb | 1 | 3.057 | 5.790 | 39.106 | 77.721 | 54 | 0.06 | 0.02 |
| Pb | 1 | 3.128 | 5.062 | 39.014 | 77.674 | 39 | 0.04 | 0.01 |
| Pb | 1 | 3.137 | 5.000 | 39.004 | 77.669 | 37 | 0.04 | 0.01 |

### Limits

As a test, six supercells were drawn from the harmonic phonons' own distribution of displacements, with zero-point motion. This is the rms force that the harmonic constants miss in them, as a share of the whole, at the first of 100, 300 and 600 K where it passes 40%. The test's supercell is smaller than the phonons', and has harmonic constants of its own. A large share need not shift an element's mean frequency much.

| T (K) | All atoms of S105 | C | O | Sn | Pb |
| --- | --- | --- | --- | --- | --- |
| 300 | 33% | 24% | 38% | 37% | 44% |
| 600 | 53% | 36% | 61% | 52% | 60% |

The motion is harmonic, so the peaks are symmetric. These values have no error bar of their own. For these phonons DFT's structure of S105 was relaxed afresh in the learned potential, which changed it by −0.7% in volume and up to 0.31 Å in an atom's place. The phonons are those of the result, which can differ from the search's structure too. With the force constants interpolated between the supercell's own wave vectors, S105 has imaginary modes down to 0.11i THz, which are left out of any sum that meets them. At q = (−1/8, 1/16, 1/8) in the conventional cell's reciprocal axes, interpolation gives 0.11i THz, and a supercell that holds that wave vector gives 0.14 THz. So that mode is an artefact of the interpolation. In S105 53% of the rms force at 600 K isn't harmonic, so its values at that temperature and above are rough. For Pb in S105 44% of the rms force isn't harmonic at 300 K, so that element's motion is rough from there. No separate long-range electric term is added to the phonons, so the splitting of longitudinal from transverse optical modes is missing at Γ and rough near it. A shell ends at the widest gap in its distances that begins within 1.35 times the shortest. For loose contacts a small change of structure can move that end far, so their counts and means can't be compared between polymorphs. The Pb–O contacts stop at 3.396 Å, and the next is at 4.061 Å.

## Optical properties of Sn5PbCO4 in polymorph S105

It is one ordered structure, in space group P1.

#### Set-up

The cell has 44 atoms, and these vectors in Å, which fix the axes x, y and z and all fractional coordinates: a₁ = (7.9932, -0.0038, -0.0066); a₂ = (0.0315, 8.1441, -0.0005); a₃ = (2.7355, 2.1121, 14.4409). The ground state is that of r²SCAN+rVV10 in VASP, at 600 eV on a 4×4×3 mesh, with 456 valence electrons.

```
       N       E                     dE             d eps       ncg     rms          rms(c)
DAV:   1    -0.878518638169E+03   -0.87852E+03   -0.16692E+01 26168   0.762E+01    0.596E+00
DAV:   2    -0.875640822997E+03    0.28778E+01   -0.17144E+01 27472   0.445E+01    0.263E+00
DAV:   3    -0.875634684958E+03    0.61380E-02   -0.30852E+00 27360   0.225E+01    0.175E+00
DAV:   4    -0.875663786014E+03   -0.29101E-01   -0.99272E-01 27320   0.148E+01    0.108E+00
DAV:   5    -0.875679402314E+03   -0.15616E-01   -0.23617E-01 27088   0.613E+00    0.588E-01
DAV:   6    -0.875682944214E+03   -0.35419E-02   -0.76603E-02 26272   0.367E+00    0.266E-01
DAV:   7    -0.875683734958E+03   -0.79074E-03   -0.22273E-02 25648   0.219E+00    0.171E-01
DAV:   8    -0.875684275369E+03   -0.54041E-03   -0.10166E-02 25992   0.104E+00    0.145E-01
DAV:   9    -0.875684238599E+03    0.36770E-04   -0.19250E-03 26360   0.460E-01    0.115E-01
DAV:  10    -0.875683588385E+03    0.65021E-03   -0.61684E-04 20536   0.392E-01    0.252E-02
DAV:  11    -0.875683575397E+03    0.12988E-04   -0.48475E-04 20632   0.252E-01    0.234E-02
DAV:  12    -0.875683533669E+03    0.41729E-04   -0.86444E-05 15088   0.888E-02    0.199E-02
DAV:  13    -0.875683519377E+03    0.14292E-04   -0.10850E-05 10256   0.767E-02    0.141E-02
DAV:  14    -0.875683502180E+03    0.17197E-04   -0.34863E-05 12296   0.933E-02    0.383E-03
DAV:  15    -0.875683494151E+03    0.80290E-05   -0.11086E-05 10064   0.634E-02
   1 F= -.87568349E+03 E0= -.87565688E+03  d E =-.532184E-01
```

Its density was then held while many empty bands were found on other meshes. ε₂ is the sum of the squared dipoles of all the vertical transitions at each energy, broadened by Gaussians of 0.2 eV, and ε₁ follows from it by the Kramers–Kronig relation. This treats electrons and holes as independent, so it has no excitons, no local fields and no transitions that need a phonon. These are the optical run's main settings.

```
ENCUT = 600
NBANDS = 492
ISMEAR = 0
SIGMA = 0.2
METAGGA = R2SCAN
LUSE_VDW = True
BPARAM = 11.95
CPARAM = 0.0093
ICHARG = 11
LOPTICS = True
OMEGAMAX = 120
NEDOS = 12001
CSHIFT = 0.01
```

#### Convergence

Bands cross the Fermi level, so there is no gap, and the free electrons screen light with a plasma energy ωp, which their velocities at the Fermi level set. The run has no spin. Magnetic order or a larger cell, which it doesn't allow, could open a gap. A run is complete up to its top band's lowest level, measured from the Fermi level, and VASP rounds the number of bands up to suit its processors.

On the 2×2×2 mesh VASP gives this tensor of ωp², in eV²:

```
 plasma frequency squared (from intraband transitions)
       0.000      -0.000      -0.000
      -0.000       0.000       0.000
      -0.000       0.000       0.000
```

On the 3×2×2 mesh VASP gives this tensor of ωp², in eV²:

```
 plasma frequency squared (from intraband transitions)
       6.574      -0.146      -0.006
      -0.146       0.947       0.000
      -0.006       0.000       0.000
```

On the 3×3×2 mesh VASP gives this tensor of ωp², in eV²:

```
 plasma frequency squared (from intraband transitions)
      13.910       0.178      -0.012
       0.178       9.611      -0.000
      -0.012      -0.000       0.002
```

| Mesh | Distinct points | Bands | Complete to (eV) | ωp² along x (eV²) | Along y | Along z |
| --- | --- | --- | --- | --- | --- | --- |
| 2×2×2 | 8 | 496 | 21.92 | 0.00 | 0.00 | 0.00 |
| 3×2×2 | 8 | 496 | 22.04 | 6.57 | 0.95 | 0.00 |
| 3×3×2 | 10 | 496 | 21.9 | 13.91 | 9.61 | 0.00 |

A metal's sums are rough, so the meshes are averaged. Symmetry cancels the velocity at every point of the 2×2×2 mesh, so its ωp² is left out of the mean, and it takes the others'. The free electrons add −ωp² / (ω (ω + iγ)) to the tensor, with an assumed damping γ of 0.1 eV. VASP's mean ωp² is 5.174 eV², whose root is 2.27 eV.

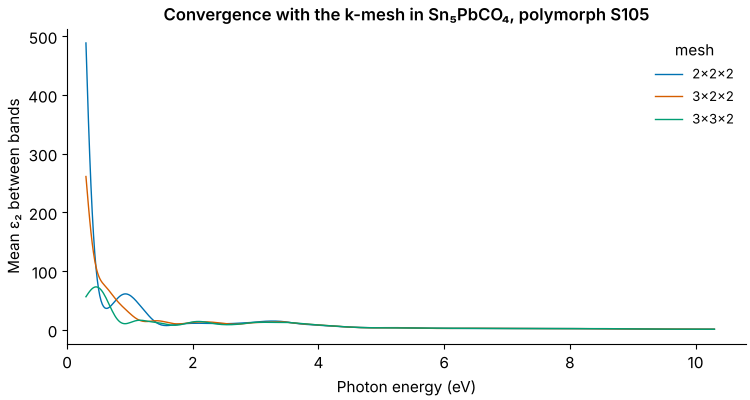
The mean ε₂ of transitions between bands on each k-mesh, as calculated, with no shift and no further smoothing.

#### The spectrum

 These are rows of VASP's imaginary part, every 0.1 eV and then every 0.5, on the 3×3×2 mesh, which has only the transitions between bands.

```
  frequency dependent IMAGINARY DIELECTRIC FUNCTION (independent particle, no local field effects) density-density
     E(ev)      X         Y         Z
    0.100000   25.506421   43.863778    0.049704
    0.200000   63.301606   56.998952    0.073978
    0.300000  105.894581   63.128384    0.076027
    0.400000  119.489797   91.367497    0.082750
    0.500000   88.284166  127.590088    0.103441
    0.600000   43.291582  131.613274    0.123591
    0.700000   16.309326   92.145793    0.142490
    0.800000    9.184237   44.137450    0.179286
    0.900000   14.088337   17.518709    0.250225
    1.000000   25.905403   10.386509    0.369819
    1.100000   35.152273   11.387369    0.552306
    1.200000   32.421412   15.096756    0.805736
    1.300000   21.793146   20.095217    1.143107
    1.400000   13.433054   23.490439    1.602360
    1.500000    9.675329   21.550948    2.304529
    1.600000    8.008278   15.503221    3.487860
    1.700000    7.728954   10.233993    5.456714
    1.800000    9.202280    8.554218    8.358575
    1.900000   11.608961   10.244587   11.524225
    2.000000   13.540792   13.361913   13.477049
    2.100000   13.759399   15.484043   13.458436
    2.200000   11.748662   15.554134   12.183579
    2.300000    8.695086   14.082169   10.958220
    2.400000    6.388789   11.886314   10.665288
    2.500000    5.402506    9.566892   11.510364
    2.600000    5.264349    7.504677   13.484123
    2.700000    5.376242    6.048603   16.624764
    2.800000    5.406480    5.411315   20.748935
    2.900000    5.342487    5.367266   24.876766
    3.000000    5.299694    5.428484   27.402643
    3.100000    5.326595    5.366638   27.846683
    3.200000    5.392662    5.347384   27.462371
    3.300000    5.376696    5.586185   27.315187
    3.400000    5.167960    6.089556   27.176882
    3.500000    4.858303    6.586907   26.308137
    3.600000    4.695952    6.670557   24.388599
    3.700000    4.767222    6.191668   21.825868
    3.800000    4.915386    5.452944   19.316803
    3.900000    4.995396    4.830052   17.173229
    4.000000    4.969756    4.392490   15.308240
    4.100000    4.829502    4.032970   13.614524
    4.200000    4.593080    3.705617   12.045324
    4.300000    4.311885    3.436023   10.481172
    4.400000    4.027312    3.279486    8.817314
    4.500000    3.749262    3.257079    7.188534
    4.600000    3.505305    3.269282    5.868517
    4.700000    3.385062    3.208623    4.957503
    4.800000    3.473044    3.107763    4.350594
    4.900000    3.748915    3.050865    3.922354
    5.000000    4.052588    3.050173    3.609956
    5.100000    4.145279    3.091705    3.393388
    5.200000    3.910575    3.197586    3.244186
    5.300000    3.501790    3.352323    3.085534
    5.400000    3.173430    3.428255    2.868065
    5.500000    3.021477    3.302591    2.652192
    5.600000    2.988719    3.028720    2.528547
    5.700000    3.020125    2.760179    2.479042
    5.800000    3.111069    2.577706    2.400870
    5.900000    3.233894    2.493777    2.259420
    6.000000    3.321817    2.509641    2.125704
    6.100000    3.297335    2.604250    2.066239
    6.200000    3.114468    2.737708    2.059209
    6.300000    2.834242    2.879555    2.033166
    6.400000    2.577445    2.991812    1.965373
    6.500000    2.416430    3.017015    1.895503
    6.600000    2.346614    2.944211    1.854529
    6.700000    2.313403    2.825698    1.833871
    6.800000    2.273148    2.711242    1.816122
    6.900000    2.234249    2.627796    1.804814
    7.000000    2.226501    2.575761    1.818421
    7.100000    2.236382    2.528163    1.868691
    7.200000    2.212797    2.468275    1.938243
    7.300000    2.146298    2.413388    1.992045
    7.400000    2.077770    2.378083    2.024607
    7.500000    2.029722    2.340849    2.054098
    7.600000    1.995943    2.287256    2.086180
    7.700000    1.987636    2.252657    2.129586
    7.800000    2.031566    2.281327    2.187094
    7.900000    2.110424    2.351195    2.217101
    8.000000    2.162410    2.398735    2.177680
    8.100000    2.163244    2.410567    2.075714
    8.200000    2.150492    2.422909    1.935991
    8.300000    2.161793    2.460740    1.784146
    8.400000    2.184015    2.504774    1.657211
    8.500000    2.160009    2.506034    1.574156
    8.600000    2.051503    2.432645    1.513790
    8.700000    1.875654    2.296287    1.447591
    8.800000    1.678621    2.143296    1.371086
    8.900000    1.507465    2.008652    1.294860
    9.000000    1.385721    1.883644    1.227657
    9.100000    1.302264    1.748907    1.174121
    9.200000    1.234791    1.609299    1.133971
    9.300000    1.173045    1.483419    1.104022
    9.400000    1.116735    1.379823    1.080196
    9.500000    1.066507    1.293348    1.059042
    9.600000    1.024405    1.222349    1.042022
    9.700000    0.994759    1.173782    1.031342
    9.800000    0.978061    1.146057    1.029501
    9.900000    0.970560    1.124613    1.037917
   10.000000    0.968387    1.096187    1.047457
   10.100000    0.962601    1.054962    1.044328
   10.200000    0.945702    1.002612    1.024127
   10.300000    0.926711    0.950335    0.994705
   10.500000    0.924753    0.902656    0.953902
   11.000000    1.018250    0.947330    0.887979
   11.500000    0.846737    0.805661    0.871662
   12.000000    0.802999    0.738222    0.758075
   12.500000    0.766157    0.666138    0.740364
   13.000000    0.745365    0.669460    0.743918
   13.500000    0.717846    0.664258    0.711862
   14.000000    0.737576    0.676998    0.673794
   14.500000    0.757060    0.692798    0.660172
   15.000000    0.753750    0.693938    0.626670
   15.500000    0.698997    0.660212    0.623066
   16.000000    0.667219    0.621538    0.608378
   16.500000    0.627323    0.606088    0.621078
   17.000000    0.593781    0.590965    0.611113
   17.500000    0.574520    0.581289    0.606350
   18.000000    0.584688    0.617676    0.659476
   18.500000    0.563433    0.650739    0.668420
   19.000000    0.520675    0.603821    0.623188
   19.500000    0.510201    0.594467    0.615025
   20.000000    0.474104    0.527143    0.565481
   20.500000    0.450830    0.501320    0.523644
   21.000000    0.410218    0.443454    0.490675
   21.500000    0.391483    0.411820    0.445474
```

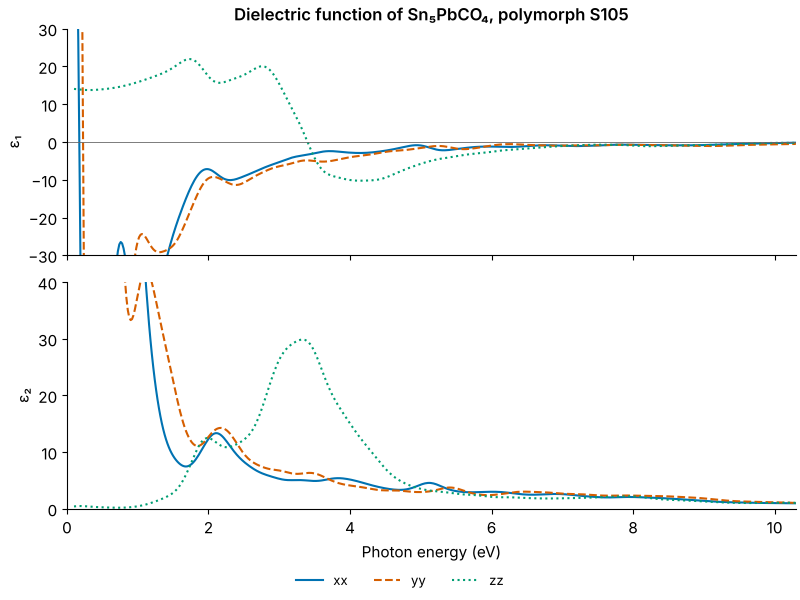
The real (top) and imaginary (bottom) diagonal parts of the dielectric tensor from independent transitions in r²SCAN+rVV10, with the free electrons' term. It is drawn from 0.1 eV, with the scales cut.

The table gives the tensor that results, in the axes above, each value as a mean over 0.02 eV. The complex index is n + ik = √ε, the absorption coefficient is α = 4πk/λ, and the reflectance face on is |(√ε − 1)/(√ε + 1)|². In the table n, k and α are those of the mean of the tensor's diagonal, and R is the mean over its three principal polarisations.

| Energy (eV) | ε₁ xx | ε₁ yy | ε₁ zz | ε₂ xx | ε₂ yy | ε₂ zz | n | k | α (1/µm) | R (%) |
| --- | --- | --- | --- | --- | --- | --- | --- | --- | --- | --- |
| 0.2 | -50.10 | 88.23 | 13.84 | 647.73 | 692.52 | 0.47 | 15.241 | 14.662 | 29.72 | 70.8 |
| 0.3 | -194.36 | -146.24 | 13.74 | 403.12 | 454.51 | 0.40 | 9.927 | 14.405 | 43.80 | 71.1 |
| 0.4 | -191.14 | -163.07 | 13.79 | 199.58 | 240.98 | 0.31 | 6.008 | 12.230 | 49.58 | 71.3 |
| 0.5 | -126.75 | -114.96 | 13.93 | 95.24 | 150.85 | 0.25 | 4.237 | 9.689 | 49.10 | 70.6 |
| 0.6 | -66.33 | -96.47 | 14.14 | 61.62 | 116.20 | 0.21 | 3.725 | 7.964 | 48.43 | 68.9 |
| 0.7 | -31.93 | -90.45 | 14.44 | 65.70 | 78.33 | 0.18 | 3.469 | 6.929 | 49.16 | 66.8 |
| 0.8 | -28.17 | -68.79 | 14.82 | 78.25 | 44.60 | 0.19 | 3.312 | 6.192 | 50.21 | 66.9 |
| 0.9 | -41.88 | -41.34 | 15.29 | 77.81 | 33.29 | 0.27 | 3.228 | 5.750 | 52.45 | 66.4 |
| 1.0 | -53.57 | -26.31 | 15.84 | 62.19 | 37.73 | 0.43 | 3.028 | 5.524 | 55.99 | 65.2 |
| 1.1 | -54.45 | -24.90 | 16.45 | 42.43 | 42.05 | 0.70 | 2.677 | 5.304 | 59.13 | 66.0 |
| 1.2 | -47.94 | -27.94 | 17.10 | 27.26 | 39.88 | 1.07 | 2.283 | 4.980 | 60.57 | 67.2 |
| 1.3 | -39.46 | -29.19 | 17.80 | 17.73 | 34.18 | 1.53 | 1.954 | 4.557 | 60.05 | 68.2 |
| 1.4 | -31.41 | -28.71 | 18.61 | 12.25 | 28.40 | 2.06 | 1.734 | 4.104 | 58.24 | 68.8 |
| 1.5 | -24.61 | -27.40 | 19.68 | 9.35 | 22.61 | 2.81 | 1.589 | 3.647 | 55.45 | 69.2 |
| 1.6 | -19.01 | -24.50 | 20.95 | 7.86 | 17.09 | 4.18 | 1.543 | 3.147 | 51.03 | 69.1 |
| 1.7 | -14.16 | -20.25 | 21.87 | 7.48 | 13.17 | 6.49 | 1.701 | 2.659 | 45.82 | 67.6 |
| 1.8 | -10.21 | -15.72 | 21.58 | 8.39 | 11.28 | 9.42 | 2.044 | 2.372 | 43.27 | 63.8 |
| 1.9 | -7.77 | -11.84 | 19.75 | 10.29 | 11.33 | 11.78 | 2.364 | 2.354 | 45.34 | 59.1 |
| 2.0 | -7.22 | -9.63 | 17.35 | 12.32 | 12.70 | 12.46 | 2.516 | 2.483 | 50.33 | 56.5 |
| 2.1 | -8.23 | -9.32 | 15.87 | 13.33 | 13.96 | 11.78 | 2.498 | 2.607 | 55.49 | 56.3 |
| 2.2 | -9.55 | -10.08 | 15.74 | 12.73 | 14.22 | 11.00 | 2.389 | 2.647 | 59.01 | 57.4 |
| 2.3 | -10.10 | -11.02 | 16.33 | 11.14 | 13.31 | 10.91 | 2.269 | 2.597 | 60.54 | 58.8 |
| 2.4 | -9.79 | -11.37 | 16.99 | 9.53 | 11.54 | 11.40 | 2.182 | 2.480 | 60.33 | 60.0 |
| 2.5 | -9.09 | -10.78 | 17.74 | 8.29 | 9.71 | 12.17 | 2.164 | 2.323 | 58.87 | 60.5 |
| 2.6 | -8.32 | -9.69 | 18.79 | 7.34 | 8.45 | 13.48 | 2.238 | 2.180 | 57.44 | 60.5 |
| 2.7 | -7.50 | -8.65 | 19.81 | 6.58 | 7.71 | 15.87 | 2.382 | 2.110 | 57.75 | 60.3 |
| 2.8 | -6.70 | -7.75 | 19.90 | 6.04 | 7.21 | 19.38 | 2.535 | 2.146 | 60.90 | 59.9 |
| 2.9 | -5.99 | -6.97 | 18.36 | 5.64 | 6.93 | 23.21 | 2.632 | 2.265 | 66.58 | 59.4 |
| 3.0 | -5.32 | -6.44 | 15.37 | 5.28 | 6.75 | 26.29 | 2.649 | 2.411 | 73.32 | 58.7 |
| 3.1 | -4.62 | -6.03 | 11.75 | 5.07 | 6.46 | 28.20 | 2.609 | 2.538 | 79.74 | 57.9 |
| 3.2 | -4.04 | -5.52 | 8.12 | 5.05 | 6.19 | 29.24 | 2.551 | 2.644 | 85.75 | 56.8 |
| 3.3 | -3.66 | -5.03 | 4.31 | 5.06 | 6.19 | 29.82 | 2.480 | 2.759 | 92.28 | 55.9 |
| 3.4 | -3.35 | -4.88 | -0.01 | 4.97 | 6.32 | 29.53 | 2.360 | 2.884 | 99.37 | 55.6 |
| 3.5 | -2.98 | -5.05 | -4.24 | 4.90 | 6.23 | 27.68 | 2.177 | 2.971 | 105.39 | 55.8 |
| 3.6 | -2.60 | -5.20 | -7.21 | 4.99 | 5.80 | 24.57 | 1.975 | 2.984 | 108.88 | 55.9 |
| 3.7 | -2.43 | -5.11 | -8.63 | 5.22 | 5.20 | 21.42 | 1.804 | 2.940 | 110.26 | 56.0 |
| 3.8 | -2.50 | -4.79 | -9.25 | 5.38 | 4.68 | 18.93 | 1.675 | 2.884 | 111.08 | 56.2 |
| 3.9 | -2.68 | -4.40 | -9.70 | 5.35 | 4.32 | 16.92 | 1.563 | 2.835 | 112.06 | 56.4 |
| 4.0 | -2.83 | -4.04 | -10.07 | 5.15 | 4.10 | 15.04 | 1.453 | 2.786 | 112.93 | 56.5 |
| 4.1 | -2.91 | -3.76 | -10.24 | 4.86 | 3.92 | 13.25 | 1.346 | 2.729 | 113.42 | 56.6 |
| 4.2 | -2.90 | -3.53 | -10.25 | 4.52 | 3.73 | 11.62 | 1.242 | 2.665 | 113.44 | 56.7 |
| 4.3 | -2.78 | -3.28 | -10.17 | 4.17 | 3.51 | 10.08 | 1.142 | 2.591 | 112.93 | 56.7 |
| 4.4 | -2.57 | -2.96 | -9.95 | 3.85 | 3.31 | 8.54 | 1.047 | 2.502 | 111.56 | 56.2 |
| 4.5 | -2.30 | -2.63 | -9.45 | 3.60 | 3.24 | 7.07 | 0.968 | 2.394 | 109.19 | 55.2 |
| 4.6 | -1.98 | -2.40 | -8.69 | 3.41 | 3.24 | 5.87 | 0.915 | 2.279 | 106.26 | 53.9 |
| 4.7 | -1.59 | -2.26 | -7.88 | 3.33 | 3.19 | 4.99 | 0.886 | 2.167 | 103.22 | 52.3 |
| 4.8 | -1.18 | -2.10 | -7.12 | 3.43 | 3.07 | 4.35 | 0.878 | 2.059 | 100.15 | 50.5 |
| 4.9 | -0.89 | -1.85 | -6.42 | 3.77 | 2.97 | 3.87 | 0.899 | 1.965 | 97.61 | 48.8 |
| 5.0 | -0.93 | -1.57 | -5.79 | 4.25 | 2.94 | 3.51 | 0.935 | 1.907 | 96.64 | 47.8 |
| 5.1 | -1.37 | -1.30 | -5.22 | 4.55 | 3.02 | 3.26 | 0.959 | 1.883 | 97.36 | 47.4 |
| 5.2 | -1.93 | -1.09 | -4.74 | 4.39 | 3.24 | 3.10 | 0.956 | 1.871 | 98.61 | 47.3 |
| 5.3 | -2.20 | -1.10 | -4.38 | 3.89 | 3.55 | 2.98 | 0.937 | 1.854 | 99.60 | 47.7 |
| 5.4 | -2.12 | -1.38 | -4.09 | 3.41 | 3.74 | 2.83 | 0.908 | 1.832 | 100.26 | 48.3 |
| 5.5 | -1.89 | -1.74 | -3.79 | 3.11 | 3.60 | 2.65 | 0.868 | 1.797 | 100.18 | 48.5 |
| 5.6 | -1.65 | -1.91 | -3.48 | 2.96 | 3.21 | 2.53 | 0.832 | 1.743 | 98.90 | 48.0 |
| 5.7 | -1.44 | -1.80 | -3.22 | 2.91 | 2.82 | 2.46 | 0.813 | 1.678 | 96.95 | 46.7 |
| 5.8 | -1.29 | -1.55 | -3.04 | 2.92 | 2.55 | 2.37 | 0.808 | 1.617 | 95.06 | 45.1 |
| 5.9 | -1.22 | -1.25 | -2.85 | 2.97 | 2.42 | 2.23 | 0.813 | 1.560 | 93.31 | 43.4 |
| 6.0 | -1.22 | -0.95 | -2.61 | 3.00 | 2.42 | 2.09 | 0.829 | 1.510 | 91.81 | 41.6 |
| 6.1 | -1.27 | -0.71 | -2.35 | 2.97 | 2.53 | 2.04 | 0.853 | 1.474 | 91.13 | 40.0 |
| 6.2 | -1.32 | -0.59 | -2.16 | 2.87 | 2.71 | 2.03 | 0.872 | 1.455 | 91.43 | 39.0 |
| 6.3 | -1.31 | -0.58 | -2.03 | 2.72 | 2.89 | 2.01 | 0.880 | 1.443 | 92.13 | 38.7 |
| 6.4 | -1.23 | -0.67 | -1.90 | 2.58 | 3.00 | 1.95 | 0.878 | 1.428 | 92.61 | 38.4 |
| 6.5 | -1.11 | -0.78 | -1.75 | 2.49 | 3.01 | 1.89 | 0.875 | 1.406 | 92.66 | 37.7 |
| 6.6 | -0.98 | -0.85 | -1.60 | 2.47 | 2.97 | 1.84 | 0.878 | 1.383 | 92.52 | 36.7 |
| 6.7 | -0.89 | -0.90 | -1.45 | 2.51 | 2.92 | 1.82 | 0.885 | 1.365 | 92.73 | 35.8 |
| 6.8 | -0.88 | -0.95 | -1.31 | 2.57 | 2.86 | 1.81 | 0.890 | 1.355 | 93.41 | 35.2 |
| 6.9 | -0.93 | -0.98 | -1.17 | 2.61 | 2.76 | 1.82 | 0.889 | 1.348 | 94.26 | 34.7 |
| 7.0 | -1.01 | -0.97 | -1.06 | 2.57 | 2.67 | 1.84 | 0.882 | 1.338 | 94.93 | 34.3 |
| 7.1 | -1.07 | -0.93 | -0.97 | 2.48 | 2.61 | 1.87 | 0.875 | 1.325 | 95.36 | 33.9 |
| 7.2 | -1.09 | -0.91 | -0.89 | 2.35 | 2.57 | 1.89 | 0.868 | 1.310 | 95.63 | 33.5 |
| 7.3 | -1.06 | -0.92 | -0.82 | 2.24 | 2.53 | 1.92 | 0.861 | 1.294 | 95.77 | 33.1 |
| 7.4 | -1.01 | -0.92 | -0.76 | 2.14 | 2.45 | 1.97 | 0.856 | 1.277 | 95.75 | 32.6 |
| 7.5 | -0.94 | -0.89 | -0.73 | 2.05 | 2.37 | 2.03 | 0.855 | 1.258 | 95.60 | 32.0 |
| 7.6 | -0.84 | -0.82 | -0.73 | 2.00 | 2.31 | 2.08 | 0.859 | 1.240 | 95.49 | 31.2 |
| 7.7 | -0.75 | -0.76 | -0.74 | 2.00 | 2.30 | 2.11 | 0.871 | 1.228 | 95.85 | 30.5 |
| 7.8 | -0.71 | -0.73 | -0.77 | 2.04 | 2.32 | 2.15 | 0.883 | 1.230 | 97.28 | 30.2 |
| 7.9 | -0.72 | -0.74 | -0.84 | 2.07 | 2.34 | 2.19 | 0.884 | 1.244 | 99.62 | 30.7 |
| 8.0 | -0.76 | -0.77 | -0.95 | 2.07 | 2.32 | 2.17 | 0.869 | 1.258 | 101.99 | 31.5 |
| 8.1 | -0.79 | -0.78 | -1.06 | 2.03 | 2.29 | 2.08 | 0.845 | 1.262 | 103.64 | 32.5 |
| 8.2 | -0.82 | -0.79 | -1.12 | 1.98 | 2.26 | 1.94 | 0.819 | 1.258 | 104.52 | 33.2 |
| 8.3 | -0.84 | -0.81 | -1.11 | 1.93 | 2.24 | 1.79 | 0.797 | 1.247 | 104.91 | 33.7 |
| 8.4 | -0.86 | -0.84 | -1.06 | 1.88 | 2.22 | 1.66 | 0.778 | 1.236 | 105.19 | 34.0 |
| 8.5 | -0.88 | -0.89 | -1.00 | 1.81 | 2.18 | 1.58 | 0.759 | 1.224 | 105.43 | 34.2 |
| 8.6 | -0.89 | -0.92 | -0.95 | 1.73 | 2.13 | 1.53 | 0.741 | 1.212 | 105.63 | 34.5 |
| 8.7 | -0.89 | -0.96 | -0.92 | 1.65 | 2.06 | 1.48 | 0.721 | 1.200 | 105.85 | 34.8 |
| 8.8 | -0.89 | -0.99 | -0.89 | 1.56 | 2.00 | 1.42 | 0.699 | 1.188 | 105.96 | 35.2 |
| 8.9 | -0.87 | -1.03 | -0.87 | 1.46 | 1.93 | 1.35 | 0.674 | 1.172 | 105.73 | 35.7 |
| 9.0 | -0.82 | -1.06 | -0.83 | 1.37 | 1.83 | 1.28 | 0.648 | 1.151 | 104.98 | 36.0 |
| 9.1 | -0.77 | -1.08 | -0.78 | 1.29 | 1.70 | 1.20 | 0.623 | 1.123 | 103.59 | 36.1 |
| 9.2 | -0.71 | -1.05 | -0.71 | 1.22 | 1.58 | 1.14 | 0.603 | 1.090 | 101.65 | 35.8 |
| 9.3 | -0.64 | -1.01 | -0.65 | 1.17 | 1.46 | 1.09 | 0.589 | 1.054 | 99.38 | 35.1 |
| 9.4 | -0.58 | -0.94 | -0.57 | 1.14 | 1.37 | 1.05 | 0.582 | 1.018 | 97.01 | 34.0 |
| 9.5 | -0.53 | -0.86 | -0.50 | 1.11 | 1.30 | 1.02 | 0.581 | 0.984 | 94.74 | 32.8 |
| 9.6 | -0.48 | -0.80 | -0.43 | 1.08 | 1.26 | 1.01 | 0.584 | 0.954 | 92.79 | 31.4 |
| 9.7 | -0.43 | -0.75 | -0.37 | 1.05 | 1.23 | 1.01 | 0.589 | 0.928 | 91.23 | 30.2 |
| 9.8 | -0.37 | -0.71 | -0.32 | 1.02 | 1.19 | 1.01 | 0.595 | 0.905 | 89.87 | 29.0 |
| 9.9 | -0.32 | -0.66 | -0.27 | 1.01 | 1.15 | 1.02 | 0.601 | 0.884 | 88.65 | 27.9 |
| 10.0 | -0.29 | -0.61 | -0.24 | 1.01 | 1.12 | 1.04 | 0.610 | 0.867 | 87.92 | 27.0 |
| 10.1 | -0.26 | -0.58 | -0.23 | 1.00 | 1.11 | 1.05 | 0.614 | 0.857 | 87.73 | 26.4 |
| 10.2 | -0.23 | -0.56 | -0.24 | 0.98 | 1.07 | 1.05 | 0.611 | 0.846 | 87.46 | 26.2 |
| 10.5 | -0.11 | -0.41 | -0.20 | 0.94 | 0.95 | 0.96 | 0.608 | 0.782 | 83.19 | 24.0 |
| 11.0 | -0.01 | -0.25 | -0.09 | 1.00 | 0.92 | 0.90 | 0.643 | 0.730 | 81.35 | 20.6 |
| 11.5 | 0.01 | -0.18 | 0.00 | 0.90 | 0.83 | 0.83 | 0.631 | 0.674 | 78.59 | 19.1 |
| 12.0 | 0.09 | -0.03 | 0.14 | 0.82 | 0.75 | 0.76 | 0.650 | 0.596 | 72.51 | 15.6 |
| 12.5 | 0.19 | 0.09 | 0.22 | 0.78 | 0.70 | 0.75 | 0.684 | 0.546 | 69.14 | 12.8 |
| 13.0 | 0.25 | 0.16 | 0.28 | 0.77 | 0.69 | 0.75 | 0.708 | 0.521 | 68.62 | 11.3 |
| 13.5 | 0.31 | 0.24 | 0.30 | 0.71 | 0.67 | 0.71 | 0.719 | 0.486 | 66.43 | 9.9 |
| 14.0 | 0.37 | 0.31 | 0.36 | 0.72 | 0.67 | 0.68 | 0.750 | 0.462 | 65.52 | 8.5 |
| 14.5 | 0.40 | 0.35 | 0.39 | 0.72 | 0.66 | 0.66 | 0.762 | 0.447 | 65.63 | 7.8 |
| 15.0 | 0.42 | 0.39 | 0.45 | 0.74 | 0.68 | 0.63 | 0.782 | 0.438 | 66.62 | 7.1 |
| 15.5 | 0.40 | 0.41 | 0.48 | 0.71 | 0.67 | 0.63 | 0.780 | 0.427 | 67.12 | 6.9 |
| 16.0 | 0.38 | 0.40 | 0.51 | 0.69 | 0.62 | 0.61 | 0.778 | 0.414 | 67.07 | 6.7 |
| 16.5 | 0.40 | 0.47 | 0.55 | 0.64 | 0.60 | 0.62 | 0.792 | 0.390 | 65.30 | 5.9 |
| 17.0 | 0.43 | 0.47 | 0.56 | 0.59 | 0.60 | 0.61 | 0.792 | 0.378 | 65.06 | 5.6 |
| 17.5 | 0.47 | 0.52 | 0.60 | 0.57 | 0.59 | 0.61 | 0.812 | 0.362 | 64.24 | 4.9 |
| 18.0 | 0.47 | 0.51 | 0.58 | 0.58 | 0.61 | 0.66 | 0.816 | 0.379 | 69.08 | 5.2 |
| 18.5 | 0.47 | 0.51 | 0.55 | 0.57 | 0.63 | 0.66 | 0.809 | 0.381 | 71.48 | 5.4 |
| 19.0 | 0.47 | 0.48 | 0.53 | 0.53 | 0.64 | 0.63 | 0.795 | 0.376 | 72.47 | 5.5 |
| 19.5 | 0.50 | 0.45 | 0.52 | 0.50 | 0.58 | 0.60 | 0.786 | 0.357 | 70.59 | 5.2 |
| 20.0 | 0.50 | 0.45 | 0.51 | 0.47 | 0.52 | 0.57 | 0.775 | 0.337 | 68.38 | 5.1 |
| 20.5 | 0.50 | 0.47 | 0.49 | 0.47 | 0.51 | 0.54 | 0.772 | 0.328 | 68.11 | 4.9 |
| 21.0 | 0.50 | 0.45 | 0.49 | 0.40 | 0.45 | 0.47 | 0.753 | 0.294 | 62.62 | 4.7 |
| 21.5 | 0.55 | 0.50 | 0.55 | 0.38 | 0.41 | 0.43 | 0.778 | 0.262 | 57.14 | 3.7 |

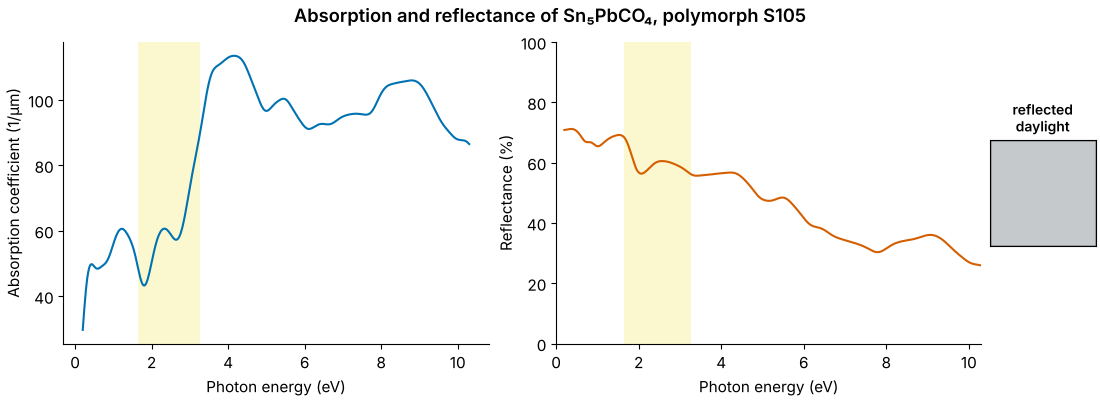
The absorption coefficient of the mean permittivity (left), and the reflectance face on as a mean over polarisations, smoothed by 0.05 eV (middle). Yellow marks the visible range. The square is the colour of reflected daylight.

Reflected daylight has the CIELAB coordinates L* 81, a* -1, b* -2, which is light grey.

These are the most prominent peaks of the mean ε₂ between bands below 10 eV, after smoothing by 0.1 eV.

| Energy (eV) | ε₂ |
| --- | --- |
| 2.12 | 12.57 |
| 3.30 | 13.53 |

#### Energy loss and films

A fast electron loses energy in proportion to −Im(1/ε), which peaks at a plasmon, where ε₁ passes through zero. A peak at which ε₁ stays far from zero comes from transitions between bands, and the main plasmon can lie above the range shown. Local fields, which are left out, move such peaks.

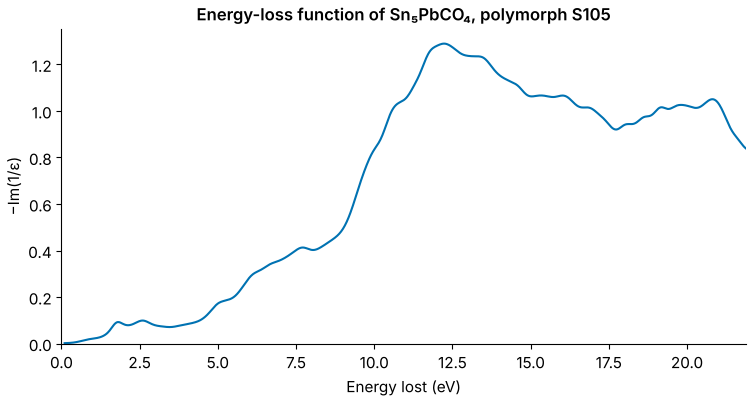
The loss function of the mean permittivity, as fast electrons would see it at small angles, smoothed by 0.1 eV.

| Peak (eV) | −Im(1/ε) | ε₁ there | ε₂ there |
| --- | --- | --- | --- |
| 12.24 | 1.29 | 0.12 | 0.76 |
| 20.82 | 1.05 | 0.47 | 0.47 |

A free-standing film of thickness d passes the share |(1 − r²) e^(iδ) / (1 − r² e^(2iδ))|² of the light, with r = (√ε − 1)/(√ε + 1) and δ = 2π √ε d/λ. The table gives it in %, for the mean permittivity.

| Wavelength (nm) | 5 nm | 20 nm | 50 nm |
| --- | --- | --- | --- |
| 193 | 67.1 | 20.3 | 1.4 |
| 248 | 63.7 | 17.0 | 1.1 |
| 355 | 39.2 | 6.7 | 0.3 |
| 405 | 43.9 | 10.3 | 1.2 |
| 486 | 57.5 | 18.6 | 3.6 |
| 589 | 55.0 | 16.9 | 3.4 |
| 656 | 62.7 | 23.3 | 6.1 |
| 1064 | 50.9 | 12.0 | 1.7 |
| 1550 | 47.8 | 11.2 | 1.9 |
| 2500 | 38.8 | 6.9 | 1.0 |

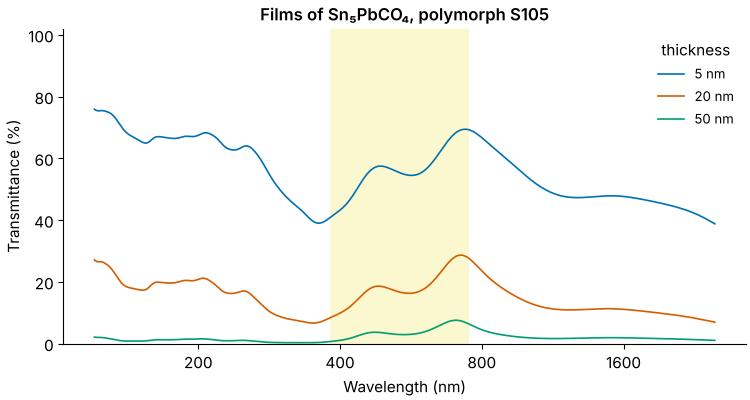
The transmittance of free-standing films of fine grains. Yellow marks the visible range.

#### Error bars

Each value was found again on each mesh alone. Its error bar is their standard deviation. The meshes are close to each other, and all have the same count along a₃, so that covers only part of the sampling's error, and not the smearing, the functional or the assumed damping.

|  | Value | 2×2×2 | 3×2×2 | 3×3×2 | ± |
| --- | --- | --- | --- | --- | --- |
| Plasma energy of the free electrons, as a root mean square (eV) | 2.27 | left out | 1.58 | 2.80 | 0.86 |
| Greatest principal plasma energy (eV) | 3.20 | left out | 2.56 | 3.73 | 0.82 |
| Reflectance at 193 nm (%) | 38.2 | 43.3 | 36.8 | 35.1 | 4.4 |
| Reflectance at 450 nm (%) | 60.1 | 63.5 | 61.3 | 51.1 | 6.6 |
| Reflectance at 589 nm (%) | 56.3 | 63.9 | 54.3 | 51.1 | 6.7 |
| Reflectance at 1550 nm (%) | 66.9 | 65.8 | 67.4 | 68.4 | 1.3 |

#### Limits

The filling is smeared by 0.2 eV, which lowers the plasma energy of a band not much wider than that. The error bars don't cover it.

Along an axis with only two k-points symmetry can cancel the velocity, so VASP's plasma energy along it is probably too low, and a value near zero isn't a result.

The plasma energy isn't converged with the k-mesh, and so neither is the infrared.

n, k, α, the loss function and the films use the plain mean of ε, which is rough wherever ε₁ has unlike signs along the axes.





Further known sources of error: the limited number of empty bands.
